# Simulated properties of Ba3Sr2PbSe6O18, polymorph F1 (part 1 of 7)

The nominal charges in Ba3Sr2PbSe6O18 are Ba +2, Sr +2, Pb +2, Se +4 and O -2. A structure search gave the polymorphs and their orderings their names. “The learned potential” is the interatomic potential of that search. PET-MAD and PET-OMat are open learned potentials, and are named wherever they're used. These logs supplement a report on the compound, whose other calculations supply the inputs that aren't derived here.

S18, one ordering of polymorph F1, as relaxed in r²SCAN+rVV10 with no U, in fractional coordinates:
P-1; a 10.656, b 10.668, c 11.114, α 102.0, β 108.2, γ 117.2
Ba 2i 0.773 0.799 0.821
Ba 2i 0.270 0.960 0.481
Ba 2i 0.228 0.539 0.517
Sr 2i 0.274 0.625 0.150
Sr 2i 0.225 0.871 0.849
Pb 2i 0.723 0.714 0.181
Se 2i 0.949 0.534 0.234
Se 2i 0.046 0.790 0.088
Se 2i 0.457 0.708 0.916
Se 2i 0.547 0.967 0.765
Se 2i 0.959 0.876 0.580
Se 2i 0.545 0.628 0.418
O 2i 0.344 0.504 0.327
O 2i 0.943 0.758 0.439
O 2i 0.156 0.339 0.005
O 2i 0.575 0.400 0.990
O 2i 0.915 0.421 0.324
O 2i 0.573 0.084 0.912
O 2i 0.340 0.161 0.985
O 2i 0.920 0.412 0.087
O 2i 0.161 0.006 0.677
O 2i 0.583 0.082 0.677
O 2i 0.916 0.104 0.007
O 2i 0.569 0.753 0.559
O 2i 0.344 0.842 0.675
O 2i 0.446 0.593 0.776
O 2i 0.153 0.656 0.322
O 2i 0.579 0.734 0.322
O 2i 0.927 0.765 0.672
O 2i 0.064 0.917 0.225
Ba has 9 O at 2.74–3.09 Å; Sr has 7 or 9 O at 2.57–3.06 Å (uncounted ones from 3.11); Pb has 7 O at 2.53–2.88 Å; Se has 3 O at 1.69–1.72 Å.
By those neighbours, the Ba polyhedra share corners and edges with one another and form a three-dimensional network; the Sr polyhedra share corners and edges with one another and form isolated groups; the Pb polyhedra share edges with one another and form isolated groups; no two Se share an anion. All the bonds between cations and anions together form a three-dimensional network.

F1-1, one ordering of polymorph F1, as relaxed in r²SCAN+rVV10 with no U, in fractional coordinates:
P1; a 8.670, b 10.691, c 11.109, α 107.1, β 92.4, γ 98.2
Ba 0.334 0.627 0.955
Ba 0.497 0.039 0.208
Ba 0.665 0.294 0.623
Ba 0.828 0.706 0.875
Ba 0.000 0.961 0.290
Ba 0.162 0.371 0.541
Sr 0.323 0.703 0.374
Sr 0.503 0.967 0.794
Sr 0.659 0.368 0.039
Sr 0.838 0.630 0.457
Pb 0.178 0.305 0.125
Pb 0.983 0.029 0.707
Se 0.009 0.609 0.151
Se 0.656 0.715 0.188
Se 0.179 0.947 0.974
Se 0.487 0.391 0.348
Se 0.341 0.276 0.818
Se 0.984 0.384 0.855
Se 0.509 0.615 0.639
Se 0.821 0.058 0.014
Se 0.674 0.942 0.483
Se 0.324 0.047 0.520
Se 0.840 0.284 0.310
Se 0.152 0.725 0.681
O 0.316 0.453 0.349
O 0.353 0.889 0.971
O 0.631 0.602 0.269
O 0.867 0.395 0.228
O 0.191 0.047 0.126
O 0.482 0.772 0.198
O 0.024 0.704 0.305
O 0.476 0.296 0.194
O 0.639 0.614 0.035
O 0.778 0.940 0.089
O 0.182 0.549 0.147
O 0.051 0.726 0.075
O 0.650 0.119 0.017
O 0.683 0.558 0.636
O 0.950 0.274 0.938
O 0.215 0.056 0.890
O 0.521 0.720 0.789
O 0.811 0.443 0.862
O 0.359 0.373 0.973
O 0.805 0.960 0.860
O 0.970 0.286 0.702
O 0.109 0.609 0.757
O 0.512 0.215 0.813
O 0.382 0.395 0.743
O 0.978 0.783 0.680
O 0.014 0.226 0.305
O 0.302 0.932 0.598
O 0.539 0.721 0.552
O 0.855 0.386 0.462
O 0.150 0.105 0.529
O 0.689 0.035 0.639
O 0.141 0.628 0.528
O 0.306 0.947 0.367
O 0.443 0.274 0.423
O 0.844 0.879 0.478
O 0.717 0.061 0.410
Ba has 9 O at 2.73–3.05 Å; Sr has 8 or 9 O at 2.58–3.05 Å; Pb has 7 O at 2.53–2.78 Å; Se has 3 O at 1.69–1.71 Å.
By those neighbours, the Ba polyhedra share corners and edges with one another and form sheets; the Sr polyhedra share corners and edges with one another and form sheets; no two Pb share an anion; no two Se share an anion. All the bonds between cations and anions together form a three-dimensional network.

A calculation below may use another cell or other axes, or relax the structure again.

## Charges and bonding of Ba3Sr2PbSe6O18 in polymorph F1

Values are weighted means over 3 orderings of this polymorph, ordering F1-1 (P1) (42%), ordering F1-24 (P1) (29%) and ordering F1-209 (P1) (22%), which together stand for 93% of its weight at 300 K. Each one's share includes the orderings that it stands for, which have no DFT of their own.

Bader's analysis divides space at the surfaces across which the electron density has no gradient, so that each nucleus has a basin. The basins were found in the density of all electrons, rebuilt from the projector-augmented waves, with the weights of Yu and Trinkle in critic2. The smooth valence density was then added up in them, since a grid can't resolve the cusps at the nuclei.

### Ordering F1-1 (P1)

The cell has 60 atoms, and these vectors in Å, which fix the axes x, y and z and all fractional coordinates: a₁ = (8.6704, -0.0073, -0.0060); a₂ = (-1.5192, 10.5827, -0.0144); a₃ = (-0.4604, -3.3539, 10.5810). The density is that of r²SCAN+rVV10 in VASP at 600 eV, on a 2×2×2 mesh of k-points, and is tabulated on a grid of 128×160×160 points.

```
       N       E                     dE             d eps       ncg     rms          rms(c)
DAV:   1    -0.848352001047E+03   -0.84835E+03   -0.10907E+01  6264   0.161E+01    0.161E+01
DAV:   2    -0.848353052540E+03   -0.10515E-02   -0.99400E-01  7176   0.426E+00    0.923E+00
DAV:   3    -0.848357514177E+03   -0.44616E-02   -0.46720E-01  7456   0.281E+00    0.161E+00
DAV:   4    -0.848334494961E+03    0.23019E-01   -0.95371E-02  7376   0.139E+00    0.681E-01
DAV:   5    -0.848333541719E+03    0.95324E-03   -0.49218E-02  7936   0.823E-01    0.253E-01
DAV:   6    -0.848333254533E+03    0.28719E-03   -0.32139E-03  7384   0.331E-01    0.154E-01
DAV:   7    -0.848333391424E+03   -0.13689E-03   -0.19808E-03  7768   0.173E-01    0.100E-01
DAV:   8    -0.848333325194E+03    0.66230E-04   -0.26794E-04  6264   0.110E-01    0.231E-02
DAV:   9    -0.848333338094E+03   -0.12900E-04   -0.13541E-04  5488   0.390E-02
   1 F= -.84833334E+03 E0= -.84833334E+03  d E =-.187707E-59
```

This is critic2's table, with the atoms in order of atomic number. Volumes are in bohr³, each of 0.14818 Å³. The last column has the valence electrons in each basin, and the columns cp, ncp and mult, which label the sites, aren't used. Nor are Pop and Lap, the sums of the whole density and its Laplacian, which the cusps spoil.

```
* Integrated atomic properties
# Integrable properties 1 to 4
# Id   cp   ncp   Name  Z   mult     Volume            Pop             Lap          electrons
  1    1    1      O    8   --   9.91978139E+01  9.14887251E+00  2.17237592E-01  7.17817206E+00
  2    2    2      O    8   --   1.01812435E+02  9.22178576E+00  1.80988085E-01  7.19972736E+00
  3    3    3      O    8   --   1.07078718E+02  9.20677753E+00  2.21508917E+00  7.19154755E+00
  4    4    4      O    8   --   1.06063670E+02  9.17773198E+00  1.05675504E-02  7.18353047E+00
  5    5    5      O    8   --   1.02207266E+02  9.14057034E+00  9.04726267E+00  7.17049122E+00
  6    6    6      O    8   --   1.03288204E+02  9.16238584E+00 -1.85873916E+00  7.19647490E+00
  7    7    7      O    8   --   1.01472903E+02  9.21989701E+00 -2.15611620E+00  7.19049747E+00
  8    8    8      O    8   --   9.89369211E+01  9.22447056E+00 -2.89841505E+00  7.17411523E+00
  9    9    9      O    8   --   1.02476262E+02  9.17153192E+00 -1.22713173E+00  7.19443534E+00
  10   10   10     O    8   --   1.09158214E+02  9.16807090E+00 -1.59852153E+00  7.19917035E+00
  11   11   11     O    8   --   9.84993203E+01  9.15102162E+00  9.59073190E+00  7.17828659E+00
  12   12   12     O    8   --   1.08802864E+02  9.19812113E+00 -1.41690512E+00  7.19651075E+00
  13   13   13     O    8   --   1.01244324E+02  9.23593134E+00  9.40376475E-01  7.19708766E+00
  14   14   14     O    8   --   1.02289367E+02  9.16782595E+00 -1.27521088E+00  7.19728981E+00
  15   15   15     O    8   --   1.05238809E+02  9.18369423E+00 -6.25118607E-01  7.16257762E+00
  16   16   16     O    8   --   1.05453544E+02  9.13421594E+00  3.91894209E-01  7.16395151E+00
  17   17   17     O    8   --   1.03582654E+02  9.19757677E+00  3.72275430E+00  7.19309659E+00
  18   18   18     O    8   --   1.02012062E+02  9.30348089E+00  2.41523316E+01  7.19769331E+00
  19   19   19     O    8   --   9.84551317E+01  9.20027747E+00 -6.44056376E-01  7.17469990E+00
  20   20   20     O    8   --   9.84390478E+01  9.16821868E+00 -6.50766299E+01  7.17510755E+00
  21   21   21     O    8   --   1.01804522E+02  9.15229880E+00  3.77534264E+00  7.17272268E+00
  22   22   22     O    8   --   1.08729090E+02  9.22148130E+00 -7.27072362E-01  7.19722923E+00
  23   23   23     O    8   --   1.01497734E+02  9.18192140E+00  1.03511211E+00  7.19735957E+00
  24   24   24     O    8   --   1.09106398E+02  9.31215914E+00 -1.36872829E-01  7.19913274E+00
  25   25   25     O    8   --   9.88025623E+01  9.20133816E+00  4.50862678E+00  7.17937116E+00
  26   26   26     O    8   --   1.02182174E+02  9.20107287E+00  2.53871487E+00  7.17866368E+00
  27   27   27     O    8   --   1.06567461E+02  9.17012480E+00  4.70563163E-01  7.18526459E+00
  28   28   28     O    8   --   1.07306336E+02  9.22845458E+00 -6.69152102E-01  7.19167679E+00
  29   29   29     O    8   --   1.02205570E+02  9.18425384E+00 -1.44981346E+00  7.19408063E+00
  30   30   30     O    8   --   1.02808595E+02  9.16007347E+00  4.04866583E-01  7.17632325E+00
  31   31   31     O    8   --   9.91553717E+01  9.18003445E+00 -4.31799563E+00  7.17466370E+00
  32   32   32     O    8   --   1.01709278E+02  9.17658991E+00 -1.16583968E+00  7.19030609E+00
  33   33   33     O    8   --   1.01743311E+02  9.18054842E+00  3.72064993E-01  7.19492486E+00
  34   34   34     O    8   --   1.08888331E+02  9.18441899E+00 -2.21279745E-01  7.19891100E+00
  35   35   35     O    8   --   9.91628759E+01  9.16543922E+00  1.24416789E+00  7.17860578E+00
  36   36   36     O    8   --   1.08832014E+02  9.21743481E+00 -1.50344074E-01  7.19918460E+00
  37   37   37     Se   34  --   9.33266850E+01  3.12782853E+01  1.08899580E+00  4.07212658E+00
  38   38   38     Se   34  --   9.51835207E+01  3.25662253E+01 -1.16521417E+00  4.08689608E+00
  39   39   39     Se   34  --   9.55955074E+01  3.16380188E+01  7.30429025E-03  4.09105217E+00
  40   40   40     Se   34  --   9.24240152E+01  3.05068464E+01  8.05533549E-02  4.06861741E+00
  41   41   41     Se   34  --   9.36043934E+01  3.09058352E+01  1.98136536E-01  4.06066826E+00
  42   42   42     Se   34  --   9.54991179E+01  3.10497782E+01  7.72911168E-01  4.09060360E+00
  43   43   43     Se   34  --   9.51944377E+01  3.16449431E+01  9.63139187E-01  4.08722467E+00
  44   44   44     Se   34  --   9.33493822E+01  3.28550461E+01  1.17262014E+00  4.06001291E+00
  45   45   45     Se   34  --   9.24958890E+01  3.06431389E+01  5.06471053E-02  4.06749698E+00
  46   46   46     Se   34  --   9.50296891E+01  3.05695648E+01 -1.16077168E-01  4.08924901E+00
  47   47   47     Se   34  --   9.48865426E+01  3.04731179E+01  5.45522362E-01  4.08799475E+00
  48   48   48     Se   34  --   9.36190696E+01  3.14983667E+01 -5.05647559E-02  4.07124050E+00
  49   49   49     Sr   38  --   1.15104173E+02  3.48491021E+01 -2.24291731E-01  8.31411092E+00
  50   50   50     Sr   38  --   1.15534041E+02  3.51642666E+01  1.72961358E-01  8.31363605E+00
  51   51   51     Sr   38  --   1.15302902E+02  3.50214328E+01 -7.33576357E-01  8.31328343E+00
  52   52   52     Sr   38  --   1.14998449E+02  3.58485226E+01 -3.23441849E-01  8.31393497E+00
  53   53   53     Ba   56  --   1.58667640E+02  5.24697644E+01 -1.38172860E+00  8.34610836E+00
  54   54   54     Ba   56  --   1.58486598E+02  5.23469510E+01  4.78786865E+00  8.34643418E+00
  55   55   55     Ba   56  --   1.58415242E+02  5.31584458E+01  4.48302436E+00  8.34647610E+00
  56   56   56     Ba   56  --   1.58432563E+02  1.23003621E+02  3.49809337E+01  8.34617057E+00
  57   57   57     Ba   56  --   1.59100869E+02  5.31028483E+01 -4.46791553E-01  8.34402494E+00
  58   58   58     Ba   56  --   1.59251455E+02  5.20624865E+01  5.94438439E-01  8.34399040E+00
  59   59   59     Pb   82  --   1.43932456E+02  8.63971053E+01 -1.89666051E+01  1.45079339E+01
  60   60   60     Pb   82  --   1.44153778E+02  7.72627720E+01 -3.69424327E+00  1.45078322E+01
------------------------------------------------------------------------------------------------
  Sum                            6.54779957E+03  1.39721659E+03 -3.99174027E-11  4.20000003E+02
```

critic2 took 16.3 s, reading the grids included, with 16 threads (AMD EPYC).

The basins hold 420.000 of the cell's 420 valence electrons, and fill 970.28 of its 970.28 Å³. An atom's charge is the valence count that the calculation gives it, less the electrons N in its basin. Its radius is that of a sphere of the basin's volume.

| Site | Atoms | Fractional position | Valence | N | Charge (e) | Volume (Å³) | Radius (Å) |
| --- | --- | --- | --- | --- | --- | --- | --- |
| Ba1 | 1 | 0.334 0.627 0.955 | 10 | 8.346 | +1.654 | 23.51 | 1.78 |
| Ba2 | 1 | 0.497 0.039 0.208 | 10 | 8.346 | +1.654 | 23.49 | 1.78 |
| Ba3 | 1 | 0.665 0.294 0.623 | 10 | 8.347 | +1.653 | 23.47 | 1.78 |
| Ba4 | 1 | 0.828 0.706 0.875 | 10 | 8.346 | +1.654 | 23.48 | 1.78 |
| Ba5 | 1 | 0.000 0.961 0.290 | 10 | 8.344 | +1.656 | 23.58 | 1.78 |
| Ba6 | 1 | 0.162 0.371 0.541 | 10 | 8.344 | +1.656 | 23.60 | 1.78 |
| Sr1 | 1 | 0.323 0.703 0.374 | 10 | 8.314 | +1.686 | 17.06 | 1.60 |
| Sr2 | 1 | 0.503 0.967 0.794 | 10 | 8.314 | +1.686 | 17.12 | 1.60 |
| Sr3 | 1 | 0.659 0.368 0.039 | 10 | 8.313 | +1.687 | 17.09 | 1.60 |
| Sr4 | 1 | 0.838 0.630 0.457 | 10 | 8.314 | +1.686 | 17.04 | 1.60 |
| Pb1 | 1 | 0.178 0.305 0.125 | 16 | 14.508 | +1.492 | 21.33 | 1.72 |
| Pb2 | 1 | 0.983 0.029 0.707 | 16 | 14.508 | +1.492 | 21.36 | 1.72 |
| Se1 | 1 | 0.009 0.609 0.151 | 6 | 4.072 | +1.928 | 13.83 | 1.49 |
| Se2 | 1 | 0.656 0.715 0.188 | 6 | 4.087 | +1.913 | 14.10 | 1.50 |
| Se3 | 1 | 0.179 0.947 0.974 | 6 | 4.091 | +1.909 | 14.17 | 1.50 |
| Se4 | 1 | 0.487 0.391 0.348 | 6 | 4.069 | +1.931 | 13.70 | 1.48 |
| Se5 | 1 | 0.341 0.276 0.818 | 6 | 4.061 | +1.939 | 13.87 | 1.49 |
| Se6 | 1 | 0.984 0.384 0.855 | 6 | 4.091 | +1.909 | 14.15 | 1.50 |
| Se7 | 1 | 0.509 0.615 0.639 | 6 | 4.087 | +1.913 | 14.11 | 1.50 |
| Se8 | 1 | 0.821 0.058 0.014 | 6 | 4.060 | +1.940 | 13.83 | 1.49 |
| Se9 | 1 | 0.674 0.942 0.483 | 6 | 4.067 | +1.933 | 13.71 | 1.48 |
| Se10 | 1 | 0.324 0.047 0.520 | 6 | 4.089 | +1.911 | 14.08 | 1.50 |
| Se11 | 1 | 0.840 0.284 0.310 | 6 | 4.088 | +1.912 | 14.06 | 1.50 |
| Se12 | 1 | 0.152 0.725 0.681 | 6 | 4.071 | +1.929 | 13.87 | 1.49 |
| O1 | 1 | 0.316 0.453 0.349 | 6 | 7.178 | -1.178 | 14.70 | 1.52 |
| O2 | 1 | 0.353 0.889 0.971 | 6 | 7.200 | -1.200 | 15.09 | 1.53 |
| O3 | 1 | 0.631 0.602 0.269 | 6 | 7.191 | -1.191 | 15.87 | 1.56 |
| O4 | 1 | 0.867 0.395 0.228 | 6 | 7.184 | -1.184 | 15.72 | 1.55 |
| O5 | 1 | 0.191 0.047 0.126 | 6 | 7.170 | -1.170 | 15.15 | 1.53 |
| O6 | 1 | 0.482 0.772 0.198 | 6 | 7.197 | -1.197 | 15.31 | 1.54 |
| O7 | 1 | 0.024 0.704 0.305 | 6 | 7.191 | -1.191 | 15.04 | 1.53 |
| O8 | 1 | 0.476 0.296 0.194 | 6 | 7.174 | -1.174 | 14.66 | 1.52 |
| O9 | 1 | 0.639 0.614 0.035 | 6 | 7.194 | -1.194 | 15.19 | 1.54 |
| O10 | 1 | 0.778 0.940 0.089 | 6 | 7.199 | -1.199 | 16.18 | 1.57 |
| O11 | 1 | 0.182 0.549 0.147 | 6 | 7.178 | -1.178 | 14.60 | 1.52 |
| O12 | 1 | 0.051 0.726 0.075 | 6 | 7.197 | -1.197 | 16.12 | 1.57 |
| O13 | 1 | 0.650 0.119 0.017 | 6 | 7.197 | -1.197 | 15.00 | 1.53 |
| O14 | 1 | 0.683 0.558 0.636 | 6 | 7.197 | -1.197 | 15.16 | 1.54 |
| O15 | 1 | 0.950 0.274 0.938 | 6 | 7.163 | -1.163 | 15.59 | 1.55 |
| O16 | 1 | 0.215 0.056 0.890 | 6 | 7.164 | -1.164 | 15.63 | 1.55 |
| O17 | 1 | 0.521 0.720 0.789 | 6 | 7.193 | -1.193 | 15.35 | 1.54 |
| O18 | 1 | 0.811 0.443 0.862 | 6 | 7.198 | -1.198 | 15.12 | 1.53 |
| O19 | 1 | 0.359 0.373 0.973 | 6 | 7.175 | -1.175 | 14.59 | 1.52 |
| O20 | 1 | 0.805 0.960 0.860 | 6 | 7.175 | -1.175 | 14.59 | 1.52 |
| O21 | 1 | 0.970 0.286 0.702 | 6 | 7.173 | -1.173 | 15.09 | 1.53 |
| O22 | 1 | 0.109 0.609 0.757 | 6 | 7.197 | -1.197 | 16.11 | 1.57 |
| O23 | 1 | 0.512 0.215 0.813 | 6 | 7.197 | -1.197 | 15.04 | 1.53 |
| O24 | 1 | 0.382 0.395 0.743 | 6 | 7.199 | -1.199 | 16.17 | 1.57 |
| O25 | 1 | 0.978 0.783 0.680 | 6 | 7.179 | -1.179 | 14.64 | 1.52 |
| O26 | 1 | 0.014 0.226 0.305 | 6 | 7.179 | -1.179 | 15.14 | 1.53 |
| O27 | 1 | 0.302 0.932 0.598 | 6 | 7.185 | -1.185 | 15.79 | 1.56 |
| O28 | 1 | 0.539 0.721 0.552 | 6 | 7.192 | -1.192 | 15.90 | 1.56 |
| O29 | 1 | 0.855 0.386 0.462 | 6 | 7.194 | -1.194 | 15.15 | 1.53 |
| O30 | 1 | 0.150 0.105 0.529 | 6 | 7.176 | -1.176 | 15.23 | 1.54 |
| O31 | 1 | 0.689 0.035 0.639 | 6 | 7.175 | -1.175 | 14.69 | 1.52 |
| O32 | 1 | 0.141 0.628 0.528 | 6 | 7.190 | -1.190 | 15.07 | 1.53 |
| O33 | 1 | 0.306 0.947 0.367 | 6 | 7.195 | -1.195 | 15.08 | 1.53 |
| O34 | 1 | 0.443 0.274 0.423 | 6 | 7.199 | -1.199 | 16.14 | 1.57 |
| O35 | 1 | 0.844 0.879 0.478 | 6 | 7.179 | -1.179 | 14.69 | 1.52 |
| O36 | 1 | 0.717 0.061 0.410 | 6 | 7.199 | -1.199 | 16.13 | 1.57 |

For an error bar the charges were found again in r²SCAN with lighter settings: 500 eV, a 1×1×1 mesh, a grid of 108×128×144 points and no rVV10.

```
* Integrated atomic properties
# Integrable properties 1 to 4
# Id   cp   ncp   Name  Z   mult     Volume            Pop             Lap          electrons
  1    1    1      O    8   --   9.91819731E+01  9.29944145E+00  7.87951378E+00  7.17886445E+00
  2    2    2      O    8   --   1.01791317E+02  9.28404842E+00  2.01505074E+00  7.19955815E+00
  3    3    3      O    8   --   1.07102661E+02  9.22056922E+00  1.25908020E+00  7.19102456E+00
  4    4    4      O    8   --   1.06037979E+02  9.14287284E+00 -2.24190527E+00  7.18077462E+00
  5    5    5      O    8   --   1.02322880E+02  9.18680024E+00  2.21896912E+01  7.17158442E+00
  6    6    6      O    8   --   1.03276850E+02  9.20104177E+00  4.90861812E+00  7.19636585E+00
  7    7    7      O    8   --   1.01641098E+02  9.17796876E+00  3.53386613E+00  7.19199518E+00
  8    8    8      O    8   --   9.90504603E+01  9.18289131E+00 -8.50463113E-01  7.17441301E+00
  9    9    9      O    8   --   1.02622903E+02  9.23039883E+00 -1.46551369E+00  7.19614982E+00
  10   10   10     O    8   --   1.09209786E+02  9.21939211E+00 -1.19445650E-01  7.19912560E+00
  11   11   11     O    8   --   9.83634532E+01  9.17233464E+00  2.04724139E+01  7.17765569E+00
  12   12   12     O    8   --   1.08869337E+02  9.19454645E+00  6.44682297E-01  7.19692839E+00
  13   13   13     O    8   --   1.01192731E+02  9.20853843E+00  2.01658851E+00  7.19688580E+00
  14   14   14     O    8   --   1.02327258E+02  9.14365272E+00  1.42500360E+00  7.19712373E+00
  15   15   15     O    8   --   1.05266180E+02  9.20116619E+00 -1.06029728E-01  7.16290486E+00
  16   16   16     O    8   --   1.05469745E+02  9.29931301E+00  1.02215144E+00  7.16438610E+00
  17   17   17     O    8   --   1.03707811E+02  9.17377984E+00 -1.23684365E+00  7.19464004E+00
  18   18   18     O    8   --   1.01951900E+02  9.16920108E+00  5.21643355E-01  7.19754917E+00
  19   19   19     O    8   --   9.86552359E+01  9.23489941E+00  2.95191765E+00  7.17654781E+00
  20   20   20     O    8   --   9.86025987E+01  9.40928921E+00 -3.68149212E-01  7.17682392E+00
  21   21   21     O    8   --   1.01909779E+02  9.14545650E+00  6.09116193E-01  7.17386907E+00
  22   22   22     O    8   --   1.08787581E+02  9.32815809E+00  1.44860426E-01  7.19783617E+00
  23   23   23     O    8   --   1.01449581E+02  9.16446090E+00  1.36862605E+00  7.19723658E+00
  24   24   24     O    8   --   1.09233644E+02  9.16738046E+00 -8.09120700E-02  7.19928951E+00
  25   25   25     O    8   --   9.86220835E+01  9.15070341E+00  1.12824462E+00  7.17868185E+00
  26   26   26     O    8   --   1.02222089E+02  9.18059945E+00  5.32471549E+00  7.17978297E+00
  27   27   27     O    8   --   1.06545169E+02  9.14313327E+00  8.43144786E+00  7.18245150E+00
  28   28   28     O    8   --   1.07317589E+02  9.18071483E+00  2.44607016E+00  7.19173450E+00
  29   29   29     O    8   --   1.02357839E+02  9.12981034E+00  1.20992456E-02  7.19553540E+00
  30   30   30     O    8   --   1.02851400E+02  9.15964795E+00 -1.61066415E+00  7.17753728E+00
  31   31   31     O    8   --   9.93387350E+01  9.11567471E+00 -1.68799995E+00  7.17569048E+00
  32   32   32     O    8   --   1.01831741E+02  9.19282258E+00  3.69880388E-01  7.19175056E+00
  33   33   33     O    8   --   1.01876906E+02  9.23498387E+00 -5.12161753E+00  7.19629950E+00
  34   34   34     O    8   --   1.08953585E+02  9.35541365E+00  3.04833749E-01  7.19928762E+00
  35   35   35     O    8   --   9.91607044E+01  9.16460293E+00  5.98220654E-01  7.17938203E+00
  36   36   36     O    8   --   1.08905525E+02  9.18751322E+00  5.39035621E-01  7.19950454E+00
  37   37   37     Se   34  --   9.31741653E+01  3.47795212E+01  1.06974503E+00  4.07295835E+00
  38   38   38     Se   34  --   9.49641384E+01  3.06144655E+01 -7.20650040E-01  4.08681597E+00
  39   39   39     Se   34  --   9.54319680E+01  3.08023822E+01 -5.32999968E-01  4.09161515E+00
  40   40   40     Se   34  --   9.22516046E+01  3.13293138E+01 -3.47066195E-01  4.06912819E+00
  41   41   41     Se   34  --   9.34049555E+01  3.05415196E+01 -1.07442624E-02  4.06042651E+00
  42   42   42     Se   34  --   9.53274151E+01  3.24222711E+01 -1.36364629E+00  4.09098980E+00
  43   43   43     Se   34  --   9.50115048E+01  3.46745035E+01 -1.74722139E+00  4.08705771E+00
  44   44   44     Se   34  --   9.31752132E+01  3.04490177E+01  3.62515785E-02  4.05998689E+00
  45   45   45     Se   34  --   9.23193711E+01  3.06066438E+01 -1.45409283E+00  4.06806109E+00
  46   46   46     Se   34  --   9.47593201E+01  4.45039378E+01 -3.47881811E+00  4.08883112E+00
  47   47   47     Se   34  --   9.46484859E+01  3.04519953E+01  5.05560045E-03  4.08788791E+00
  48   48   48     Se   34  --   9.34653602E+01  3.07179503E+01 -7.27364317E-01  4.07199809E+00
  49   49   49     Sr   38  --   1.15173561E+02  4.50693416E+01 -5.24447590E+00  8.31284588E+00
  50   50   50     Sr   38  --   1.15606473E+02  3.47541761E+01 -8.34526991E-01  8.31258049E+00
  51   51   51     Sr   38  --   1.15373754E+02  3.50752358E+01  8.50405608E-01  8.31234901E+00
  52   52   52     Sr   38  --   1.15057586E+02  3.46106586E+01 -8.98210886E-01  8.31234745E+00
  53   53   53     Ba   56  --   1.58672634E+02  5.24929359E+01 -5.40567303E+00  8.34428265E+00
  54   54   54     Ba   56  --   1.58518187E+02  5.55239274E+01 -7.35240448E+00  8.34459382E+00
  55   55   55     Ba   56  --   1.58419146E+02  5.24099635E+01  7.59348361E-01  8.34451744E+00
  56   56   56     Ba   56  --   1.58476242E+02  5.14713962E+01 -3.10211893E-01  8.34447325E+00
  57   57   57     Ba   56  --   1.59134328E+02  5.57985773E+01 -8.56639659E+00  8.34256476E+00
  58   58   58     Ba   56  --   1.59298957E+02  5.06389731E+01 -2.51682805E-01  8.34265008E+00
  59   59   59     Pb   82  --   1.43964510E+02  1.02335425E+02 -3.81649831E+01  1.45071883E+01
  60   60   60     Pb   82  --   1.44162584E+02  8.05908037E+01 -2.53746444E+00  1.45066853E+01
------------------------------------------------------------------------------------------------
  Sum                            6.54779957E+03  1.37401816E+03 -3.44169138E-13  4.20000006E+02
```

critic2 took 9.1 s, reading the grids included, with 16 threads (AMD EPYC).

Then they were found with those settings in the hybrid HSE06.

```
       N       E                     dE             d eps       ncg     rms          rms(c)
DAV:   1    -0.472224248792E+03   -0.47222E+03   -0.13178E+01   752   0.165E+01    0.559E+00
DAV:   2    -0.472275335390E+03   -0.51087E-01   -0.73362E-01   848   0.378E+00    0.723E+00
DAV:   3    -0.472232745569E+03    0.42590E-01   -0.11707E-01   880   0.180E+00    0.704E+00
DAV:   4    -0.472213965107E+03    0.18780E-01   -0.32192E-02   848   0.101E+00    0.576E+00
DAV:   5    -0.472206654373E+03    0.73107E-02   -0.10385E-02   608   0.560E-01    0.451E+00
DAV:   6    -0.472203840219E+03    0.28142E-02   -0.35033E-03   448   0.339E-01    0.342E+00
DAV:   7    -0.472202709494E+03    0.11307E-02   -0.17339E-03   368   0.238E-01    0.259E+00
DAV:   8    -0.472202282924E+03    0.42657E-03   -0.12630E-03   368   0.205E-01    0.196E+00
DAV:   9    -0.472202143866E+03    0.13906E-03   -0.84689E-04   352   0.178E-01    0.148E+00
DAV:  10    -0.472202119723E+03    0.24143E-04   -0.63821E-04   352   0.152E-01    0.113E+00
DAV:  11    -0.472202140948E+03   -0.21225E-04   -0.47690E-04   352   0.128E-01    0.859E-01
DAV:  12    -0.472202174731E+03   -0.33783E-04   -0.32936E-04   352   0.111E-01    0.656E-01
DAV:  13    -0.472202205062E+03   -0.30331E-04   -0.22835E-04   304   0.975E-02    0.504E-01
DAV:  14    -0.472202232202E+03   -0.27140E-04   -0.16371E-04   304   0.768E-02
   1 F= -.47220223E+03 E0= -.47220223E+03  d E =-.331374E-40
```

```
* Integrated atomic properties
# Integrable properties 1 to 4
# Id   cp   ncp   Name  Z   mult     Volume            Pop             Lap          electrons
  1    1    1      O    8   --   9.97243643E+01  9.31654079E+00  7.91028944E+00  7.19572048E+00
  2    2    2      O    8   --   1.02156213E+02  9.29832386E+00  1.99833272E+00  7.21361923E+00
  3    3    3      O    8   --   1.07471216E+02  9.23655642E+00  1.19896283E+00  7.20646834E+00
  4    4    4      O    8   --   1.06574250E+02  9.16114539E+00 -1.53607998E+00  7.19881760E+00
  5    5    5      O    8   --   1.02964510E+02  9.20558841E+00  2.07628884E+01  7.19033820E+00
  6    6    6      O    8   --   1.03640154E+02  9.21547009E+00  5.25198804E+00  7.21028717E+00
  7    7    7      O    8   --   1.01946229E+02  9.19217823E+00  3.92502087E+00  7.20565553E+00
  8    8    8      O    8   --   9.95981142E+01  9.20038363E+00  2.65155106E-01  7.19167152E+00
  9    9    9      O    8   --   1.02992939E+02  9.24522815E+00 -1.46135801E+00  7.21047189E+00
  10   10   10     O    8   --   1.09754171E+02  9.23665826E+00 -4.70097986E-02  7.21630536E+00
  11   11   11     O    8   --   9.89269325E+01  9.18989398E+00  1.92227514E+01  7.19490534E+00
  12   12   12     O    8   --   1.09400689E+02  9.21184095E+00  5.90184782E-01  7.21387982E+00
  13   13   13     O    8   --   1.01487834E+02  9.22206561E+00  1.99113000E+00  7.21036162E+00
  14   14   14     O    8   --   1.02680291E+02  9.15799844E+00  1.35690354E+00  7.21093902E+00
  15   15   15     O    8   --   1.06078567E+02  9.22337719E+00  2.28815036E-02  7.18511543E+00
  16   16   16     O    8   --   1.06278663E+02  9.32137571E+00  1.43985239E+00  7.18648945E+00
  17   17   17     O    8   --   1.04090311E+02  9.18887462E+00 -1.18358434E+00  7.20921712E+00
  18   18   18     O    8   --   1.02319743E+02  9.18363780E+00  3.87560768E-01  7.21169906E+00
  19   19   19     O    8   --   9.92399818E+01  9.25290948E+00  3.38885429E+00  7.19450612E+00
  20   20   20     O    8   --   9.91889194E+01  9.42722299E+00 -1.81043967E-01  7.19477291E+00
  21   21   21     O    8   --   1.02540570E+02  9.16411705E+00 -1.75376398E+00  7.19248388E+00
  22   22   22     O    8   --   1.09314352E+02  9.34530876E+00  8.28812508E-02  7.21470555E+00
  23   23   23     O    8   --   1.01756790E+02  9.17810978E+00  1.34823847E+00  7.21080539E+00
  24   24   24     O    8   --   1.09780898E+02  9.18468640E+00 -3.94101669E-02  7.21648965E+00
  25   25   25     O    8   --   9.91914975E+01  9.16828483E+00  2.74678773E+00  7.19593488E+00
  26   26   26     O    8   --   1.02832920E+02  9.19867105E+00  5.14446175E+00  7.19774654E+00
  27   27   27     O    8   --   1.07065897E+02  9.16115125E+00  8.06457742E+00  7.20023683E+00
  28   28   28     O    8   --   1.07685237E+02  9.19668353E+00  2.28709969E+00  7.20715500E+00
  29   29   29     O    8   --   1.02731016E+02  9.14459851E+00 -1.26172125E-02  7.20996780E+00
  30   30   30     O    8   --   1.03477683E+02  9.17781177E+00 -1.35767041E+00  7.19563298E+00
  31   31   31     O    8   --   9.98852556E+01  9.13311474E+00 -1.74519442E+00  7.19290167E+00
  32   32   32     O    8   --   1.02150955E+02  9.20722455E+00  3.37242987E-01  7.20562247E+00
  33   33   33     O    8   --   1.02240501E+02  9.24970148E+00 -4.87518484E+00  7.21066554E+00
  34   34   34     O    8   --   1.09491273E+02  9.37266133E+00  2.13492068E-01  7.21639201E+00
  35   35   35     O    8   --   9.97092576E+01  9.18190132E+00  6.18776650E-01  7.19633195E+00
  36   36   36     O    8   --   1.09443488E+02  9.20480577E+00  5.55550948E-01  7.21658747E+00
  37   37   37     Se   34  --   9.25026379E+01  3.47453279E+01  9.98275750E-01  4.03906624E+00
  38   38   38     Se   34  --   9.43024059E+01  3.05810563E+01 -7.17904053E-01  4.05354926E+00
  39   39   39     Se   34  --   9.47686469E+01  3.07684092E+01 -5.90880132E-01  4.05836359E+00
  40   40   40     Se   34  --   9.15947761E+01  3.12951444E+01 -3.04266348E-01  4.03532066E+00
  41   41   41     Se   34  --   9.28162893E+01  3.05083875E+01 -6.94603500E-02  4.02793843E+00
  42   42   42     Se   34  --   9.46668915E+01  3.23884947E+01 -1.54752177E+00  4.05778945E+00
  43   43   43     Se   34  --   9.43450508E+01  3.46411002E+01 -1.62292292E+00  4.05376212E+00
  44   44   44     Se   34  --   9.25933494E+01  3.04160248E+01 -4.85912965E-02  4.02759171E+00
  45   45   45     Se   34  --   9.16588954E+01  3.05723536E+01 -1.67253001E+00  4.03416839E+00
  46   46   46     Se   34  --   9.40926239E+01  4.44698213E+01 -2.69561784E+00  4.05548550E+00
  47   47   47     Se   34  --   9.39842764E+01  3.04180965E+01  5.74384874E-03  4.05456155E+00
  48   48   48     Se   34  --   9.27863632E+01  3.06836583E+01 -6.45565813E-01  4.03804216E+00
  49   49   49     Sr   38  --   1.14943842E+02  4.50615973E+01 -5.61828598E+00  8.30487593E+00
  50   50   50     Sr   38  --   1.15382926E+02  3.47460678E+01 -8.92325315E-01  8.30482521E+00
  51   51   51     Sr   38  --   1.15148432E+02  3.50670929E+01  7.41848097E-01  8.30454654E+00
  52   52   52     Sr   38  --   1.14826623E+02  3.46029111E+01 -9.10082207E-01  8.30437689E+00
  53   53   53     Ba   56  --   1.57933414E+02  5.24794075E+01 -5.43603252E+00  8.33089329E+00
  54   54   54     Ba   56  --   1.57789228E+02  5.55103508E+01 -8.13616263E+00  8.33149027E+00
  55   55   55     Ba   56  --   1.57689803E+02  5.23963535E+01  8.57034344E-01  8.33141737E+00
  56   56   56     Ba   56  --   1.57736037E+02  5.14579276E+01 -2.89202580E-01  8.33109255E+00
  57   57   57     Ba   56  --   1.58392330E+02  5.57851504E+01 -8.72068250E+00  8.32950494E+00
  58   58   58     Ba   56  --   1.58556037E+02  5.06255707E+01 -2.58938788E-01  8.32958422E+00
  59   59   59     Pb   82  --   1.41641852E+02  1.02291910E+02 -3.75677466E+01  1.44656692E+01
  60   60   60     Pb   82  --   1.41835160E+02  8.05484587E+01 -1.77713033E+00  1.44651896E+01
------------------------------------------------------------------------------------------------
  Sum                            6.54779957E+03  1.37401678E+03 -1.92919014E-11  4.20000006E+02
```

The error bar is the root of the sum of the squares of the two changes in each element's mean. It covers the settings and the choice between these two functionals, and not the choice of how to divide space.

| Element | First run (e) | Lighter settings (e) | HSE06 (e) | ± |
| --- | --- | --- | --- | --- |
| Ba | +1.654 | +1.656 | +1.669 | 0.013 |
| Sr | +1.686 | +1.688 | +1.695 | 0.008 |
| Pb | +1.492 | +1.493 | +1.535 | 0.042 |
| Se | +1.922 | +1.922 | +1.955 | 0.033 |
| O | -1.187 | -1.187 | -1.204 | 0.016 |

Hirshfeld's rule divides space otherwise. It shares the density at each point among the atoms in proportion to their free, neutral densities, and usually gives smaller charges. Here it was applied to the smooth valence density of the first run.

```
* Integrated atomic properties
# Integrable properties 1 to 4
# Id   cp   ncp   Name  Z   mult     Volume            Pop             Lap          electrons
  1    1    1      O    8   --   6.16753329E+01  8.26090849E+00 -2.33260601E+00  6.27490500E+00
  2    2    2      O    8   --   6.19797575E+01  8.31948998E+00 -2.39873156E+00  6.28263433E+00
  3    3    3      O    8   --   6.42656439E+01  8.30988578E+00 -2.31227479E+00  6.27905979E+00
  4    4    4      O    8   --   6.45934009E+01  8.29932056E+00 -2.25978369E+00  6.28947632E+00
  5    5    5      O    8   --   6.32055431E+01  8.26802611E+00 -2.30732129E+00  6.28251594E+00
  6    6    6      O    8   --   6.26190805E+01  8.25828901E+00 -2.38232184E+00  6.27742203E+00
  7    7    7      O    8   --   6.20615861E+01  8.31833363E+00 -2.38353655E+00  6.27382566E+00
  8    8    8      O    8   --   6.17378906E+01  8.34172122E+00 -2.33685806E+00  6.27600425E+00
  9    9    9      O    8   --   6.22596652E+01  8.27179119E+00 -2.39236999E+00  6.27986622E+00
  10   10   10     O    8   --   6.48834673E+01  8.27358716E+00 -2.33705767E+00  6.29022009E+00
  11   11   11     O    8   --   6.10616589E+01  8.26063123E+00 -2.34817628E+00  6.27268818E+00
  12   12   12     O    8   --   6.48388235E+01  8.30317454E+00 -2.34324937E+00  6.28696230E+00
  13   13   13     O    8   --   6.19775883E+01  8.33070936E+00 -2.38156954E+00  6.27684496E+00
  14   14   14     O    8   --   6.22363548E+01  8.26402080E+00 -2.38841337E+00  6.27853427E+00
  15   15   15     O    8   --   6.50067555E+01  8.32950600E+00 -2.19246152E+00  6.29244710E+00
  16   16   16     O    8   --   6.51177102E+01  8.27947789E+00 -2.18647164E+00  6.29332578E+00
  17   17   17     O    8   --   6.27028506E+01  8.29771553E+00 -2.39081821E+00  6.27839228E+00
  18   18   18     O    8   --   6.21571145E+01  8.40165170E+00 -2.40137640E+00  6.28098888E+00
  19   19   19     O    8   --   6.11675081E+01  8.31609489E+00 -2.35211948E+00  6.27540624E+00
  20   20   20     O    8   --   6.11410015E+01  8.28366540E+00 -2.35026616E+00  6.27542482E+00
  21   21   21     O    8   --   6.29571204E+01  8.27890430E+00 -2.31387917E+00  6.28396732E+00
  22   22   22     O    8   --   6.47977873E+01  8.32639483E+00 -2.34577684E+00  6.28756343E+00
  23   23   23     O    8   --   6.20697359E+01  8.27654542E+00 -2.37823032E+00  6.27695099E+00
  24   24   24     O    8   --   6.48867140E+01  8.41793193E+00 -2.35829335E+00  6.29043842E+00
  25   25   25     O    8   --   6.11062420E+01  8.31061535E+00 -2.35797482E+00  6.27347858E+00
  26   26   26     O    8   --   6.29727607E+01  8.32195960E+00 -2.32053118E+00  6.28420765E+00
  27   27   27     O    8   --   6.48034127E+01  8.29106752E+00 -2.26030592E+00  6.29060837E+00
  28   28   28     O    8   --   6.43221268E+01  8.33226201E+00 -2.31354488E+00  6.27990644E+00
  29   29   29     O    8   --   6.22835912E+01  8.28595286E+00 -2.39056830E+00  6.28097059E+00
  30   30   30     O    8   --   6.32438630E+01  8.28126006E+00 -2.31078898E+00  6.28211691E+00
  31   31   31     O    8   --   6.16472160E+01  8.29566420E+00 -2.34074381E+00  6.27501449E+00
  32   32   32     O    8   --   6.21960821E+01  8.27530628E+00 -2.37531847E+00  6.27390171E+00
  33   33   33     O    8   --   6.20689089E+01  8.28235381E+00 -2.39576300E+00  6.28194550E+00
  34   34   34     O    8   --   6.49954609E+01  8.29175854E+00 -2.33454536E+00  6.29169253E+00
  35   35   35     O    8   --   6.17903648E+01  8.27868382E+00 -2.32649980E+00  6.27649401E+00
  36   36   36     O    8   --   6.49610206E+01  8.32471874E+00 -2.33864794E+00  6.29189986E+00
  37   37   37     Se   34  --   1.27612546E+02  3.26783839E+01  2.74868598E+00  5.53421278E+00
  38   38   38     Se   34  --   1.28511344E+02  3.39488487E+01  2.63346736E+00  5.53364722E+00
  39   39   39     Se   34  --   1.29710414E+02  3.30407942E+01  2.72978804E+00  5.55553222E+00
  40   40   40     Se   34  --   1.26772795E+02  3.19131733E+01  2.77895409E+00  5.53622512E+00
  41   41   41     Se   34  --   1.29899254E+02  3.23317885E+01  2.83845110E+00  5.54669600E+00
  42   42   42     Se   34  --   1.29602309E+02  3.24534919E+01  2.74508348E+00  5.55594159E+00
  43   43   43     Se   34  --   1.28580786E+02  3.30274656E+01  2.64229043E+00  5.53379938E+00
  44   44   44     Se   34  --   1.29673509E+02  3.42816145E+01  2.82201255E+00  5.54665586E+00
  45   45   45     Se   34  --   1.26932169E+02  3.20503570E+01  2.78275741E+00  5.53594847E+00
  46   46   46     Se   34  --   1.28835513E+02  3.19614108E+01  2.69217697E+00  5.54398638E+00
  47   47   47     Se   34  --   1.28656880E+02  3.18665929E+01  2.69951777E+00  5.54429798E+00
  48   48   48     Se   34  --   1.28030119E+02  3.28994196E+01  2.75135557E+00  5.53416652E+00
  49   49   49     Sr   38  --   2.06703284E+02  3.61896602E+01  4.43377012E+00  9.63709816E+00
  50   50   50     Sr   38  --   2.07883211E+02  3.65086899E+01  4.44895757E+00  9.64045816E+00
  51   51   51     Sr   38  --   2.06961472E+02  3.63680998E+01  4.46004519E+00  9.64214073E+00
  52   52   52     Sr   38  --   2.06220009E+02  3.71900529E+01  4.44045905E+00  9.63780161E+00
  53   53   53     Ba   56  --   2.50430418E+02  5.38101251E+01  4.64005671E+00  9.66480544E+00
  54   54   54     Ba   56  --   2.50442236E+02  5.36887806E+01  4.64101632E+00  9.66631929E+00
  55   55   55     Ba   56  --   2.50321965E+02  5.45007910E+01  4.64422867E+00  9.66686546E+00
  56   56   56     Ba   56  --   2.50195393E+02  1.24345228E+02  4.63390540E+00  9.66611649E+00
  57   57   57     Ba   56  --   2.52766062E+02  5.44512646E+01  4.66533388E+00  9.67057643E+00
  58   58   58     Ba   56  --   2.52913927E+02  5.34102026E+01  4.66189011E+00  9.66982902E+00
  59   59   59     Pb   82  --   2.01017014E+02  8.72880527E+01  2.85549620E+00  1.53998106E+01
  60   60   60     Pb   82  --   2.01335798E+02  7.81529183E+01  2.84949555E+00  1.53989704E+01
------------------------------------------------------------------------------------------------
  Sum                            6.54779957E+03  1.39721659E+03 -2.49080756E-10  4.20000003E+02
```

critic2 took 31.0 s, reading the grids included, with 16 threads (AMD EPYC).

| Element | Valence | Mean N | Hirshfeld charge (e) | Bader charge (e) |
| --- | --- | --- | --- | --- |
| Ba | 10 | 9.667 | +0.333 | +1.654 |
| Sr | 10 | 9.639 | +0.361 | +1.686 |
| Pb | 16 | 15.399 | +0.601 | +1.492 |
| Se | 6 | 5.542 | +0.458 | +1.922 |
| O | 6 | 6.282 | -0.282 | -1.187 |

The nominal charges are oxidation states that were assumed with the composition, and not calculated, so they need not be this structure's. Against them the mean Bader charges are Ba +1.65 for +2 (83%), Sr +1.69 for +2 (84%), Pb +1.49 for +2 (75%), Se +1.92 for +4 (48%) and O -1.19 for -2 (59%).

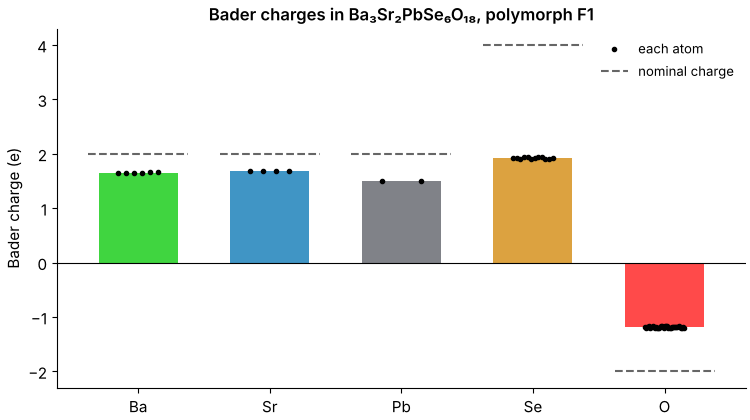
Ordering F1-1 (P1). The Bader charge of each atom (dots) and each element's mean (bars), with the assumed nominal charges (dashed).

Neighbours are pairs with no third atom in the sphere that they span, and within 1.2 times either atom's nearest distance, with each distance scaled by the two covalent radii. A contact with under a fifth of the density of the densest one between the same elements is left out, as is one whose line dips twice. Along each pair's straight line the density of all electrons was interpolated, and its least value found. That lies close to the bond critical point of an unbent bond. It is low where closed shells touch, and higher where electrons are shared. Its place divides the distance into two radii.

| Pair | Distance (Å) | In the cell | Least density (e/Å³) | First radius (Å) | Second radius (Å) |
| --- | --- | --- | --- | --- | --- |
| Se2–O3 | 1.693 | 1 | 1.464 | 0.81 | 0.88 |
| Se7–O28 | 1.694 | 1 | 1.462 | 0.81 | 0.88 |
| Se11–O4 | 1.695 | 1 | 1.460 | 0.81 | 0.88 |
| Se3–O16 | 1.696 | 1 | 1.455 | 0.81 | 0.88 |
| Se6–O15 | 1.696 | 1 | 1.456 | 0.81 | 0.88 |
| Se10–O27 | 1.696 | 1 | 1.457 | 0.81 | 0.88 |
| Se1–O7 | 1.701 | 1 | 1.439 | 0.82 | 0.88 |
| Se3–O5 | 1.701 | 1 | 1.438 | 0.82 | 0.88 |
| Se12–O32 | 1.701 | 1 | 1.440 | 0.82 | 0.88 |
| Se5–O23 | 1.703 | 1 | 1.434 | 0.82 | 0.89 |
| Se6–O21 | 1.703 | 1 | 1.433 | 0.82 | 0.89 |
| Se8–O13 | 1.703 | 1 | 1.434 | 0.82 | 0.89 |
| Se10–O30 | 1.703 | 1 | 1.432 | 0.82 | 0.89 |
| Se2–O6 | 1.704 | 1 | 1.429 | 0.82 | 0.89 |
| Se4–O8 | 1.704 | 1 | 1.432 | 0.82 | 0.89 |
| Se9–O35 | 1.704 | 1 | 1.432 | 0.82 | 0.89 |
| Se11–O26 | 1.704 | 1 | 1.430 | 0.82 | 0.89 |
| Se7–O14 | 1.705 | 1 | 1.427 | 0.82 | 0.89 |
| Se2–O9 | 1.706 | 1 | 1.423 | 0.82 | 0.89 |
| Se4–O1 | 1.706 | 1 | 1.425 | 0.82 | 0.89 |
| Se6–O18 | 1.706 | 1 | 1.423 | 0.82 | 0.89 |
| Se7–O17 | 1.706 | 1 | 1.425 | 0.82 | 0.89 |
| Se11–O29 | 1.706 | 1 | 1.423 | 0.82 | 0.89 |
| Se9–O31 | 1.707 | 1 | 1.423 | 0.82 | 0.89 |
| Se10–O33 | 1.707 | 1 | 1.420 | 0.82 | 0.89 |
| Se1–O12 | 1.708 | 1 | 1.418 | 0.82 | 0.89 |
| Se3–O2 | 1.708 | 1 | 1.417 | 0.82 | 0.89 |
| Se12–O22 | 1.709 | 1 | 1.417 | 0.82 | 0.89 |
| Se4–O34 | 1.710 | 1 | 1.415 | 0.82 | 0.89 |
| Se9–O36 | 1.710 | 1 | 1.415 | 0.82 | 0.89 |
| Se5–O24 | 1.711 | 1 | 1.410 | 0.82 | 0.89 |
| Se8–O10 | 1.711 | 1 | 1.410 | 0.82 | 0.89 |
| Se1–O11 | 1.713 | 1 | 1.403 | 0.82 | 0.89 |
| Se5–O19 | 1.714 | 1 | 1.398 | 0.82 | 0.89 |
| Se8–O20 | 1.714 | 1 | 1.398 | 0.82 | 0.89 |
| Se12–O25 | 1.714 | 1 | 1.400 | 0.82 | 0.89 |
| Pb2–O20 | 2.534 | 1 | 0.271 | 1.34 | 1.19 |
| Pb1–O11 | 2.538 | 1 | 0.268 | 1.35 | 1.19 |
| Pb1–O19 | 2.542 | 1 | 0.267 | 1.35 | 1.19 |
| Pb2–O25 | 2.546 | 1 | 0.264 | 1.35 | 1.20 |
| Pb2–O31 | 2.646 | 1 | 0.219 | 1.40 | 1.24 |
| Pb1–O1 | 2.653 | 1 | 0.216 | 1.41 | 1.25 |
| Pb1–O8 | 2.692 | 1 | 0.199 | 1.43 | 1.27 |
| Pb2–O35 | 2.701 | 1 | 0.196 | 1.43 | 1.27 |
| Pb1–O15 | 2.716 | 1 | 0.192 | 1.44 | 1.28 |
| Pb2–O16 | 2.722 | 1 | 0.190 | 1.44 | 1.28 |
| Pb2–O30 | 2.751 | 1 | 0.177 | 1.46 | 1.29 |
| Pb1–O26 | 2.766 | 1 | 0.172 | 1.47 | 1.30 |
| Pb2–O21 | 2.778 | 1 | 0.168 | 1.47 | 1.31 |
| Pb1–O5 | 2.784 | 1 | 0.166 | 1.48 | 1.31 |
| Ba1–O2 | 2.734 | 1 | 0.196 | 1.48 | 1.26 |
| Ba4–O18 | 2.751 | 1 | 0.189 | 1.49 | 1.27 |
| Ba2–O33 | 2.754 | 1 | 0.188 | 1.49 | 1.27 |
| Ba6–O21 | 2.754 | 1 | 0.187 | 1.49 | 1.27 |
| Ba4–O9 | 2.765 | 1 | 0.184 | 1.49 | 1.27 |
| Ba5–O26 | 2.765 | 1 | 0.183 | 1.49 | 1.27 |
| Ba5–O5 | 2.768 | 1 | 0.181 | 1.49 | 1.27 |
| Ba3–O14 | 2.771 | 1 | 0.181 | 1.50 | 1.27 |
| Ba3–O29 | 2.773 | 1 | 0.180 | 1.50 | 1.28 |
| Ba3–O21 | 2.777 | 1 | 0.181 | 1.50 | 1.28 |
| Ba6–O26 | 2.778 | 1 | 0.181 | 1.50 | 1.28 |
| Ba2–O2 | 2.784 | 1 | 0.178 | 1.50 | 1.28 |
| Ba1–O9 | 2.789 | 1 | 0.176 | 1.51 | 1.28 |
| Ba4–O14 | 2.791 | 1 | 0.176 | 1.51 | 1.28 |
| Ba5–O33 | 2.791 | 1 | 0.176 | 1.51 | 1.28 |
| Ba2–O5 | 2.792 | 1 | 0.175 | 1.51 | 1.28 |
| Ba6–O30 | 2.794 | 1 | 0.172 | 1.51 | 1.29 |
| Ba3–O18 | 2.800 | 1 | 0.172 | 1.51 | 1.29 |
| Ba5–O30 | 2.801 | 1 | 0.172 | 1.51 | 1.29 |
| Ba2–O6 | 2.804 | 1 | 0.169 | 1.51 | 1.29 |
| Ba1–O17 | 2.807 | 1 | 0.168 | 1.52 | 1.29 |
| Ba4–O20 | 2.808 | 1 | 0.169 | 1.52 | 1.29 |
| Ba6–O29 | 2.809 | 1 | 0.169 | 1.52 | 1.29 |
| Ba3–O23 | 2.811 | 1 | 0.168 | 1.52 | 1.29 |
| Ba6–O24 | 2.813 | 1 | 0.169 | 1.52 | 1.29 |
| Ba1–O22 | 2.816 | 1 | 0.167 | 1.52 | 1.30 |
| Ba2–O36 | 2.816 | 1 | 0.168 | 1.52 | 1.30 |
| Ba5–O10 | 2.816 | 1 | 0.168 | 1.52 | 1.30 |
| Ba1–O11 | 2.820 | 1 | 0.164 | 1.52 | 1.30 |
| Ba3–O34 | 2.820 | 1 | 0.167 | 1.52 | 1.30 |
| Ba1–O19 | 2.821 | 1 | 0.165 | 1.52 | 1.30 |
| Ba4–O12 | 2.823 | 1 | 0.165 | 1.52 | 1.30 |
| Ba6–O32 | 2.824 | 1 | 0.163 | 1.52 | 1.30 |
| Ba1–O6 | 2.825 | 1 | 0.163 | 1.53 | 1.30 |
| Ba2–O13 | 2.825 | 1 | 0.163 | 1.53 | 1.30 |
| Ba5–O35 | 2.827 | 1 | 0.162 | 1.53 | 1.30 |
| Ba4–O17 | 2.828 | 1 | 0.163 | 1.53 | 1.30 |
| Ba4–O25 | 2.830 | 1 | 0.161 | 1.53 | 1.30 |
| Ba2–O8 | 2.831 | 1 | 0.161 | 1.53 | 1.30 |
| Ba5–O7 | 2.838 | 1 | 0.159 | 1.53 | 1.31 |
| Ba6–O1 | 2.853 | 1 | 0.154 | 1.54 | 1.31 |
| Ba3–O31 | 2.855 | 1 | 0.153 | 1.54 | 1.31 |
| Ba1–O24 | 2.971 | 1 | 0.121 | 1.60 | 1.37 |
| Ba4–O22 | 2.982 | 1 | 0.118 | 1.61 | 1.37 |
| Ba3–O36 | 2.984 | 1 | 0.118 | 1.61 | 1.37 |
| Ba6–O34 | 2.986 | 1 | 0.117 | 1.61 | 1.37 |
| Ba2–O10 | 2.995 | 1 | 0.115 | 1.62 | 1.38 |
| Ba4–O10 | 3.006 | 1 | 0.113 | 1.62 | 1.38 |
| Ba5–O12 | 3.011 | 1 | 0.111 | 1.63 | 1.39 |
| Ba1–O12 | 3.017 | 1 | 0.110 | 1.63 | 1.39 |
| Ba2–O34 | 3.020 | 1 | 0.109 | 1.63 | 1.39 |
| Ba5–O36 | 3.025 | 1 | 0.108 | 1.63 | 1.39 |
| Ba3–O24 | 3.029 | 1 | 0.107 | 1.64 | 1.39 |
| Ba6–O22 | 3.045 | 1 | 0.104 | 1.64 | 1.40 |
| Sr2–O23 | 2.582 | 1 | 0.196 | 1.34 | 1.24 |
| Sr1–O32 | 2.591 | 1 | 0.192 | 1.35 | 1.24 |
| Sr3–O13 | 2.591 | 1 | 0.193 | 1.35 | 1.24 |
| Sr3–O8 | 2.595 | 1 | 0.190 | 1.35 | 1.25 |
| Sr4–O35 | 2.595 | 1 | 0.190 | 1.35 | 1.25 |
| Sr4–O7 | 2.597 | 1 | 0.190 | 1.35 | 1.25 |
| Sr2–O31 | 2.598 | 1 | 0.188 | 1.35 | 1.25 |
| Sr1–O1 | 2.600 | 1 | 0.188 | 1.35 | 1.25 |
| Sr1–O28 | 2.611 | 1 | 0.187 | 1.36 | 1.25 |
| Sr4–O3 | 2.614 | 1 | 0.185 | 1.36 | 1.25 |
| Sr2–O27 | 2.630 | 1 | 0.179 | 1.37 | 1.26 |
| Sr3–O4 | 2.630 | 1 | 0.179 | 1.37 | 1.26 |
| Sr4–O29 | 2.651 | 1 | 0.171 | 1.38 | 1.27 |
| Sr2–O17 | 2.656 | 1 | 0.168 | 1.38 | 1.27 |
| Sr1–O33 | 2.657 | 1 | 0.169 | 1.38 | 1.28 |
| Sr1–O6 | 2.658 | 1 | 0.167 | 1.38 | 1.28 |
| Sr2–O2 | 2.664 | 1 | 0.166 | 1.39 | 1.28 |
| Sr3–O18 | 2.667 | 1 | 0.165 | 1.39 | 1.28 |
| Sr4–O25 | 2.669 | 1 | 0.164 | 1.39 | 1.28 |
| Sr1–O7 | 2.676 | 1 | 0.162 | 1.39 | 1.28 |
| Sr4–O14 | 2.677 | 1 | 0.161 | 1.39 | 1.28 |
| Sr2–O13 | 2.678 | 1 | 0.161 | 1.39 | 1.29 |
| Sr3–O9 | 2.678 | 1 | 0.160 | 1.39 | 1.29 |
| Sr3–O19 | 2.685 | 1 | 0.158 | 1.40 | 1.29 |
| Sr1–O11 | 2.699 | 1 | 0.153 | 1.40 | 1.30 |
| Sr2–O20 | 2.709 | 1 | 0.150 | 1.41 | 1.30 |
| Sr3–O23 | 2.712 | 1 | 0.149 | 1.41 | 1.30 |
| Sr4–O32 | 2.720 | 1 | 0.147 | 1.41 | 1.31 |
| Sr2–O16 | 2.926 | 1 | 0.093 | 1.49 | 1.43 |
| Sr1–O27 | 2.964 | 1 | 0.086 | 1.51 | 1.45 |
| Sr3–O15 | 2.992 | 1 | 0.081 | 1.53 | 1.47 |
| Sr4–O28 | 3.017 | 1 | 0.077 | 1.54 | 1.48 |
| Sr4–O4 | 3.044 | 1 | 0.072 | 1.55 | 1.49 |
| Sr3–O3 | 3.048 | 1 | 0.072 | 1.55 | 1.49 |
| Ba3–Se10 | 3.569 | 1 | 0.076 | 1.75 | 1.82 |
| Ba2–Se11 | 3.570 | 1 | 0.076 | 1.75 | 1.82 |
| Ba6–Se7 | 3.583 | 1 | 0.074 | 1.76 | 1.83 |
| Ba5–Se2 | 3.585 | 1 | 0.073 | 1.76 | 1.83 |
| Ba1–Se6 | 3.597 | 1 | 0.072 | 1.76 | 1.83 |
| Ba4–Se3 | 3.599 | 1 | 0.072 | 1.76 | 1.84 |
| Pb1–Se8 | 3.674 | 1 | 0.060 | 1.80 | 1.87 |
| Pb2–Se5 | 3.683 | 1 | 0.059 | 1.80 | 1.88 |
| Sr4–Se4 | 3.586 | 1 | 0.049 | 1.65 | 1.94 |
| Sr1–Se9 | 3.590 | 1 | 0.049 | 1.65 | 1.94 |
| Sr3–Se1 | 3.601 | 1 | 0.048 | 1.66 | 1.94 |
| Sr2–Se12 | 3.616 | 1 | 0.046 | 1.66 | 1.95 |

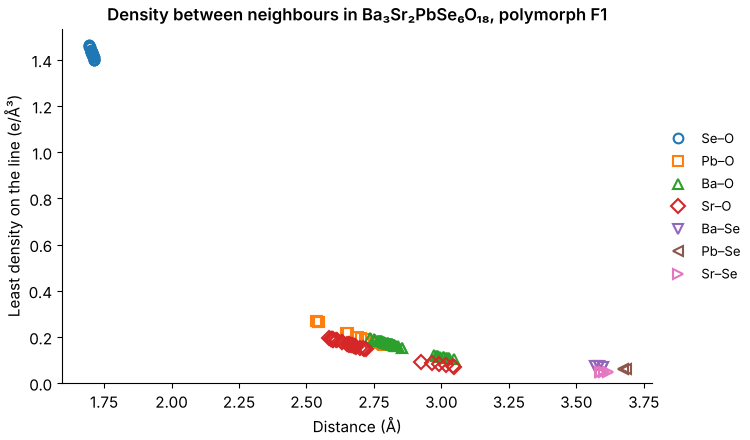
Ordering F1-1 (P1). The least electron density on the straight line between each pair of neighbours, against their distance.

This is the density in e/Å³ along the densest contact of each pair of elements, against the share of the way from the first atom to the second.

| Share | Se–O, 1.69 Å | Pb–O, 2.53 Å | Ba–O, 2.73 Å | Sr–O, 2.58 Å | Ba–Se, 3.57 Å | Pb–Se, 3.67 Å | Sr–Se, 3.59 Å |
| --- | --- | --- | --- | --- | --- | --- | --- |
| 0.15 | 77.3 | 30.2 | 24.7 | 14.3 | 7.53 | 10.1 | 4.11 |
| 0.20 | 33.4 | 13.4 | 6.8 | 4.57 | 2.38 | 3.12 | 2.07 |
| 0.25 | 12.8 | 5.99 | 2.71 | 2.71 | 1.25 | 1.09 | 0.939 |
| 0.30 | 5.15 | 2.67 | 1.58 | 1.62 | 0.64 | 0.453 | 0.382 |
| 0.35 | 2.57 | 1.27 | 0.969 | 0.903 | 0.307 | 0.21 | 0.153 |
| 0.40 | 1.73 | 0.663 | 0.573 | 0.489 | 0.149 | 0.109 | 0.071 |
| 0.45 | 1.49 | 0.395 | 0.34 | 0.281 | 0.0869 | 0.0685 | 0.0492 |
| 0.50 | 1.48 | 0.287 | 0.225 | 0.202 | 0.0771 | 0.0611 | 0.057 |
| 0.55 | 1.62 | 0.278 | 0.197 | 0.21 | 0.104 | 0.0808 | 0.0888 |
| 0.60 | 1.9 | 0.354 | 0.247 | 0.296 | 0.17 | 0.135 | 0.155 |
| 0.65 | 2.35 | 0.54 | 0.389 | 0.483 | 0.298 | 0.246 | 0.28 |
| 0.70 | 3.02 | 0.921 | 0.692 | 0.856 | 0.523 | 0.452 | 0.502 |
| 0.75 | 3.95 | 1.65 | 1.31 | 1.57 | 0.888 | 0.804 | 0.867 |
| 0.80 | 5.08 | 2.96 | 2.5 | 2.87 | 1.51 | 1.4 | 1.49 |
| 0.85 | 6.88 | 5.04 | 4.56 | 4.98 | 4.1 | 3.61 | 4.02 |

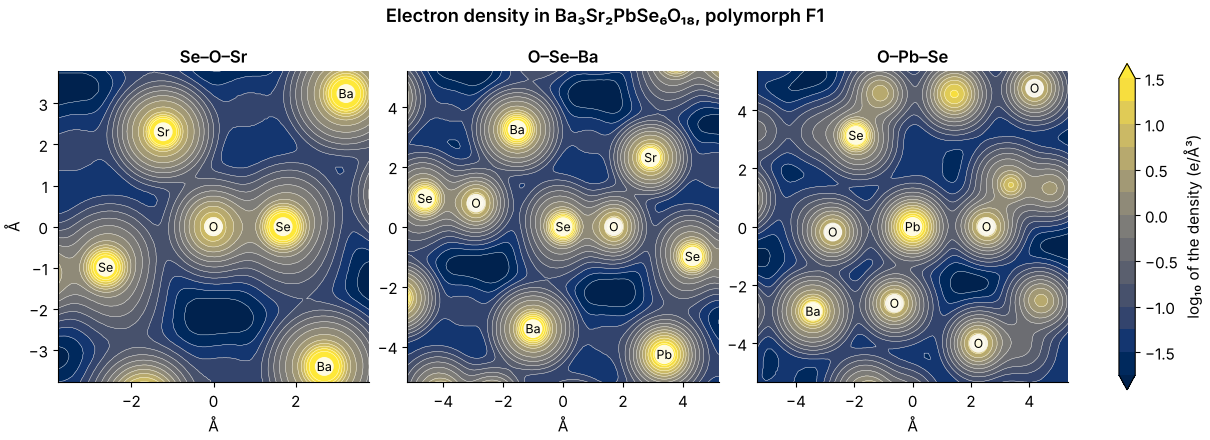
Ordering F1-1 (P1). The density of all electrons in planes through Se–O–Sr, O–Se–Ba and O–Pb–Se, with contours a quarter of a decade apart. Atoms within 0.35 Å of a plane are labelled.

The electron localisation function, ELF, is near 1 where electrons pair, 0.5 in a uniform gas, and near 0 between closed shells. It was found from the smooth valence orbitals on a grid of 54×64×70 points, so it is only qualitative near a nucleus, and means nothing inside the cores. These are its values along the same lines.

| Share | Se–O | Pb–O | Ba–O | Sr–O | Ba–Se | Pb–Se | Sr–Se |
| --- | --- | --- | --- | --- | --- | --- | --- |
| 0.25 | 0.61 | 0.16 | 0.88 | 0.89 | 0.91 | 0.43 | 0.85 |
| 0.30 | 0.67 | 0.25 | 0.90 | 0.88 | 0.86 | 0.46 | 0.69 |
| 0.35 | 0.71 | 0.37 | 0.87 | 0.81 | 0.68 | 0.37 | 0.28 |
| 0.40 | 0.74 | 0.37 | 0.75 | 0.55 | 0.27 | 0.20 | 0.04 |
| 0.45 | 0.76 | 0.24 | 0.42 | 0.18 | 0.06 | 0.06 | 0.02 |
| 0.50 | 0.76 | 0.13 | 0.15 | 0.07 | 0.06 | 0.05 | 0.07 |
| 0.55 | 0.77 | 0.16 | 0.08 | 0.11 | 0.31 | 0.19 | 0.43 |
| 0.60 | 0.78 | 0.35 | 0.23 | 0.37 | 0.82 | 0.67 | 0.84 |
| 0.65 | 0.78 | 0.64 | 0.56 | 0.70 | 0.95 | 0.93 | 0.95 |
| 0.70 | 0.74 | 0.81 | 0.79 | 0.84 | 0.98 | 0.97 | 0.98 |
| 0.75 | 0.67 | 0.86 | 0.87 | 0.88 | 0.98 | 0.98 | 0.98 |

| Pair | Mean ELF where the density is least |
| --- | --- |
| Se–O | 0.76 |
| Pb–O | 0.11 |
| Ba–O | 0.06 |
| Sr–O | 0.05 |
| Ba–Se | 0.05 |
| Pb–Se | 0.04 |
| Sr–Se | 0.02 |

Its maxima above 0.6 that lie over 0.45 Å from every nucleus mark bonding pairs, lone pairs, or the closed outer shell of an anion or a cation. One this close to a heavy atom can lie inside its core. In a void with almost no density the function is unreliable. Those over 0.5 Å beyond the nearest atom's covalent radius aren't listed. This is the highest beside each site.

| Nearest site | ELF | Fractional position | Distance (Å) | Next nearest | Its distance (Å) |
| --- | --- | --- | --- | --- | --- |
| Se8 | 0.98 | 0.907 0.109 0.043 | 0.85 | O10 | 2.19 |
| Se9 | 0.98 | 0.593 0.891 0.457 | 0.81 | O36 | 2.19 |
| Se5 | 0.98 | 0.259 0.219 0.786 | 0.85 | O23 | 2.20 |
| Se12 | 0.98 | 0.241 0.781 0.714 | 0.90 | O22 | 2.21 |
| Se10 | 0.98 | 0.407 0.109 0.543 | 0.88 | O30 | 2.22 |
| Se1 | 0.98 | 0.926 0.547 0.114 | 0.90 | O12 | 2.23 |
| Se11 | 0.98 | 0.759 0.219 0.286 | 0.89 | O26 | 2.19 |
| Se2 | 0.98 | 0.741 0.781 0.214 | 0.92 | O6 | 2.23 |
| Se4 | 0.98 | 0.574 0.453 0.386 | 0.92 | O34 | 2.24 |
| Se3 | 0.98 | 0.093 0.891 0.943 | 0.88 | O16 | 2.17 |
| Se7 | 0.98 | 0.426 0.547 0.614 | 0.92 | O14 | 2.21 |
| Se6 | 0.98 | 0.074 0.438 0.886 | 0.88 | O15 | 2.16 |
| Ba3 | 0.91 | 0.685 0.250 0.671 | 0.84 | O31 | 2.22 |
| Ba6 | 0.91 | 0.148 0.406 0.486 | 0.83 | O1 | 2.26 |
| Ba2 | 0.91 | 0.481 0.078 0.157 | 0.82 | O8 | 2.25 |
| Ba5 | 0.91 | 0.019 0.922 0.343 | 0.84 | O7 | 2.25 |
| Ba4 | 0.91 | 0.815 0.734 0.814 | 0.83 | O25 | 2.21 |
| Ba1 | 0.91 | 0.352 0.594 0.014 | 0.86 | O11 | 2.23 |
| Sr1 | 0.89 | 0.278 0.719 0.329 | 0.70 | O7 | 2.19 |
| Sr4 | 0.89 | 0.870 0.625 0.514 | 0.71 | O25 | 2.17 |
| Sr3 | 0.89 | 0.611 0.391 0.000 | 0.70 | O19 | 2.17 |
| Sr2 | 0.89 | 0.537 0.953 0.843 | 0.67 | O13 | 2.27 |
| O8 | 0.88 | 0.519 0.328 0.171 | 0.58 | Se4 | 1.92 |
| O32 | 0.88 | 0.185 0.656 0.500 | 0.60 | Se12 | 1.97 |
| O31 | 0.88 | 0.667 0.000 0.671 | 0.62 | Se9 | 2.00 |
| O27 | 0.88 | 0.352 0.953 0.643 | 0.61 | Se10 | 1.95 |
| O4 | 0.88 | 0.815 0.375 0.186 | 0.61 | Se11 | 1.93 |
| O35 | 0.88 | 0.833 0.828 0.486 | 0.57 | Se9 | 1.97 |
| O1 | 0.88 | 0.333 0.516 0.357 | 0.64 | Sr1 | 1.98 |
| O7 | 0.88 | 0.981 0.672 0.329 | 0.59 | Se1 | 1.93 |
| O23 | 0.88 | 0.500 0.156 0.800 | 0.59 | Se5 | 1.99 |
| O26 | 0.88 | 0.000 0.172 0.271 | 0.58 | Se11 | 1.94 |
| O5 | 0.88 | 0.130 0.031 0.143 | 0.59 | Se3 | 1.92 |
| O28 | 0.88 | 0.481 0.703 0.514 | 0.61 | Se7 | 1.91 |
| O21 | 0.88 | 0.037 0.297 0.686 | 0.62 | Se6 | 1.94 |
| O17 | 0.88 | 0.463 0.703 0.814 | 0.62 | Se7 | 1.98 |
| O13 | 0.88 | 0.667 0.172 0.014 | 0.57 | Se8 | 1.93 |
| O3 | 0.88 | 0.685 0.625 0.314 | 0.64 | Se2 | 1.95 |
| O12 | 0.88 | 0.111 0.766 0.100 | 0.62 | Se1 | 2.02 |
| O14 | 0.88 | 0.667 0.500 0.614 | 0.59 | Se7 | 1.94 |
| O30 | 0.88 | 0.167 0.156 0.571 | 0.60 | Se10 | 1.92 |
| O29 | 0.88 | 0.796 0.375 0.486 | 0.60 | Se11 | 1.99 |
| O10 | 0.88 | 0.833 0.953 0.129 | 0.61 | Se8 | 1.93 |
| O34 | 0.88 | 0.500 0.281 0.457 | 0.60 | Se4 | 1.93 |
| O6 | 0.88 | 0.500 0.828 0.229 | 0.59 | Se2 | 1.92 |
| O36 | 0.88 | 0.778 0.094 0.429 | 0.58 | Se9 | 2.01 |
| O22 | 0.88 | 0.056 0.562 0.729 | 0.62 | Se12 | 2.04 |
| O19 | 0.88 | 0.333 0.422 0.971 | 0.60 | Se5 | 1.95 |
| O25 | 0.88 | 0.944 0.781 0.729 | 0.62 | Se12 | 2.02 |
| O9 | 0.88 | 0.704 0.625 0.014 | 0.63 | Se2 | 1.98 |
| O24 | 0.88 | 0.333 0.375 0.700 | 0.59 | Se5 | 1.91 |
| O18 | 0.88 | 0.833 0.500 0.871 | 0.59 | Se6 | 1.91 |
| O20 | 0.88 | 0.815 0.906 0.857 | 0.59 | Se8 | 2.00 |
| O2 | 0.88 | 0.333 0.828 0.957 | 0.62 | Se3 | 1.95 |
| O11 | 0.88 | 0.222 0.578 0.200 | 0.64 | Se1 | 2.00 |
| O15 | 0.88 | 0.889 0.234 0.914 | 0.62 | Se6 | 1.99 |
| O33 | 0.88 | 0.370 0.953 0.343 | 0.63 | Se10 | 2.01 |
| O16 | 0.88 | 0.278 0.094 0.914 | 0.63 | Se3 | 1.98 |

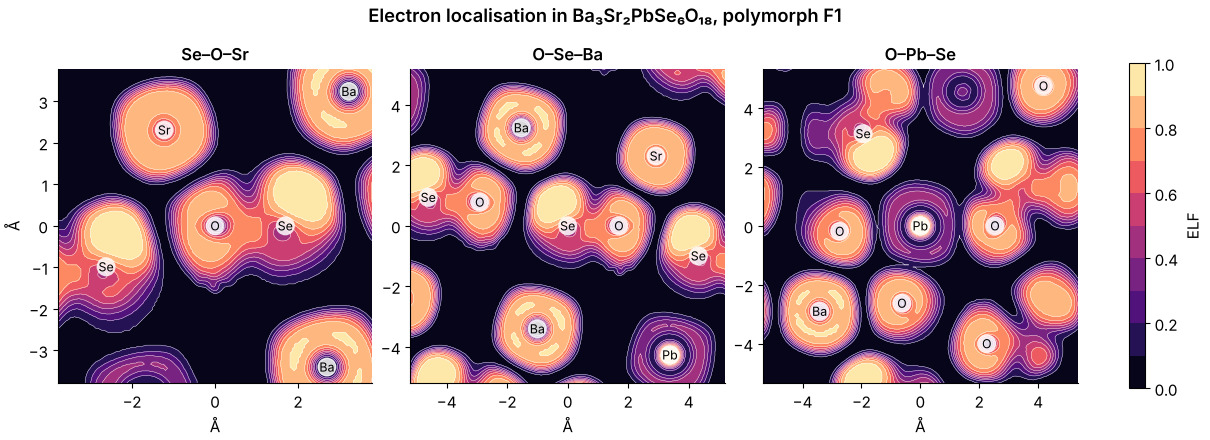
Ordering F1-1 (P1). The electron localisation function of the valence electrons in planes through Se–O–Sr, O–Se–Ba and O–Pb–Se. Atoms within 0.35 Å of a plane are labelled, and values inside their cores mean nothing. Any specks or ragged edges where the density is low are numerical noise.

VASP averages an electron's electrostatic energy in the smooth density over a small sphere round each nucleus. Between atoms of one element, a lower energy tends to bind the core electrons more tightly. It isn't a core level, which also feels exchange and correlation, and the true shape of the atom's own shells inside its sphere. So calculated core levels can split by more or less. These are VASP's values in eV, with the atoms in order of atomic number.

```
 average (electrostatic) potential at core
       1-120.0471       2-119.9544       3-119.8641       4-119.8689       5-119.9756
       6-119.9554       7-119.9793       8-120.0321       9-119.9622      10-119.8984
      11-120.1013      12-119.9138      13-119.9592      14-119.9449      15-119.9232
      16-119.9224      17-119.9666      18-119.9458      19-120.0749      20-120.0844
      21-119.9796      22-119.9071      23-119.9636      24-119.8974      25-120.0914
      26-119.9703      27-119.8719      28-119.8644      29-119.9342      30-119.9785
      31-120.0510      32-119.9749      33-119.9357      34-119.9015      35-120.0312
      36-119.8992      37 -61.1080      38 -61.0747      39 -61.0779      40 -61.0887
      41 -61.0727      42 -61.0743      43 -61.0727      44 -61.0755      45 -61.0860
      46 -61.0651      47 -61.0593      48 -61.0970      49 -60.3503      50 -60.3716
      51 -60.3784      52 -60.3548      53 -87.2345      54 -87.2199      55 -87.2163
      56 -87.2183      57 -87.2271      58 -87.2387      59 -56.8683      60 -56.8721
```

| Site | Energy at the core (eV) | Below the element's mean (eV) | Madelung potential of the Bader charges (V) | Of the nominal charges (V) |
| --- | --- | --- | --- | --- |
| Ba1 | -87.234 | +0.01 | -14.46 | -19.23 |
| Ba2 | -87.220 | -0.01 | -14.37 | -19.07 |
| Ba3 | -87.216 | -0.01 | -14.39 | -19.09 |
| Ba4 | -87.218 | -0.01 | -14.48 | -19.27 |
| Ba5 | -87.227 | 0.00 | -14.44 | -19.19 |
| Ba6 | -87.239 | +0.01 | -14.43 | -19.17 |
| Sr1 | -60.350 | -0.01 | -16.28 | -21.84 |
| Sr2 | -60.372 | +0.01 | -16.18 | -21.65 |
| Sr3 | -60.378 | +0.01 | -16.18 | -21.65 |
| Sr4 | -60.355 | -0.01 | -16.28 | -21.83 |
| Pb1 | -56.868 | 0.00 | -14.72 | -20.92 |
| Pb2 | -56.872 | 0.00 | -14.71 | -20.91 |
| Se1 | -61.108 | +0.03 | -21.65 | -41.19 |
| Se2 | -61.075 | 0.00 | -21.47 | -41.04 |
| Se3 | -61.078 | 0.00 | -21.17 | -40.49 |
| Se4 | -61.089 | +0.01 | -21.71 | -41.27 |
| Se5 | -61.073 | -0.01 | -21.71 | -41.01 |
| Se6 | -61.074 | -0.01 | -21.21 | -40.55 |
| Se7 | -61.073 | -0.01 | -21.46 | -41.02 |
| Se8 | -61.075 | 0.00 | -21.71 | -41.01 |
| Se9 | -61.086 | +0.01 | -21.73 | -41.29 |
| Se10 | -61.065 | -0.01 | -21.29 | -40.70 |
| Se11 | -61.059 | -0.02 | -21.33 | -40.77 |
| Se12 | -61.097 | +0.02 | -21.66 | -41.19 |
| O1 | -120.047 | +0.09 | +12.30 | +21.57 |
| O2 | -119.954 | -0.01 | +12.95 | +22.26 |
| O3 | -119.864 | -0.10 | +13.70 | +25.15 |
| O4 | -119.869 | -0.09 | +13.74 | +25.54 |
| O5 | -119.976 | +0.01 | +12.58 | +22.53 |
| O6 | -119.955 | -0.01 | +12.80 | +22.12 |
| O7 | -119.979 | +0.02 | +12.57 | +21.52 |
| O8 | -120.032 | +0.07 | +12.34 | +21.70 |
| O9 | -119.962 | 0.00 | +12.81 | +22.08 |
| O10 | -119.898 | -0.06 | +14.18 | +25.49 |
| O11 | -120.101 | +0.14 | +12.32 | +21.62 |
| O12 | -119.914 | -0.05 | +14.11 | +25.49 |
| O13 | -119.959 | 0.00 | +12.72 | +21.67 |
| O14 | -119.945 | -0.02 | +12.78 | +22.03 |
| O15 | -119.923 | -0.04 | +13.54 | +25.94 |
| O16 | -119.922 | -0.04 | +13.61 | +26.01 |
| O17 | -119.967 | 0.00 | +12.80 | +22.17 |
| O18 | -119.946 | -0.02 | +12.88 | +22.21 |
| O19 | -120.075 | +0.11 | +12.35 | +21.66 |
| O20 | -120.084 | +0.12 | +12.39 | +21.72 |
| O21 | -119.980 | +0.02 | +12.60 | +22.49 |
| O22 | -119.907 | -0.05 | +14.10 | +25.45 |
| O23 | -119.964 | 0.00 | +12.73 | +21.72 |
| O24 | -119.897 | -0.06 | +14.17 | +25.45 |
| O25 | -120.091 | +0.13 | +12.34 | +21.60 |
| O26 | -119.970 | +0.01 | +12.63 | +22.45 |
| O27 | -119.872 | -0.09 | +13.82 | +25.66 |
| O28 | -119.864 | -0.10 | +13.73 | +25.21 |
| O29 | -119.934 | -0.03 | +12.85 | +22.21 |
| O30 | -119.978 | +0.02 | +12.60 | +22.49 |
| O31 | -120.051 | +0.09 | +12.34 | +21.67 |
| O32 | -119.975 | +0.01 | +12.57 | +21.57 |
| O33 | -119.936 | -0.03 | +12.89 | +22.22 |
| O34 | -119.901 | -0.06 | +14.20 | +25.60 |
| O35 | -120.031 | +0.07 | +12.33 | +21.62 |
| O36 | -119.899 | -0.06 | +14.20 | +25.59 |

The Madelung potentials are Ewald sums over point charges at the other nuclei. A higher one binds electrons more tightly, but it leaves out the atom's own charge and the shapes of its neighbours, so it need not follow small shifts. Their energy, E = ½ Σ qV, is -11.25 eV per atom with the Bader charges and -34.34 with the nominal ones.

### Ordering F1-24 (P1)

The cell has 60 atoms, and these vectors in Å, which fix the axes x, y and z and all fractional coordinates: a₁ = (8.6802, -0.0149, -0.0108); a₂ = (-1.5010, 10.5900, -0.0208); a₃ = (-0.4807, -3.3591, 10.5753). The density is that of r²SCAN+rVV10 in VASP at 600 eV, on a 2×2×2 mesh of k-points, and is tabulated on a grid of 128×160×160 points.

```
       N       E                     dE             d eps       ncg     rms          rms(c)
DAV:   1    -0.848228212111E+03   -0.84823E+03   -0.10838E+01  6296   0.162E+01    0.159E+01
DAV:   2    -0.848241211280E+03   -0.12999E-01   -0.98683E-01  7136   0.403E+00    0.904E+00
DAV:   3    -0.848241590096E+03   -0.37882E-03   -0.42376E-01  7480   0.271E+00    0.142E+00
DAV:   4    -0.848221911516E+03    0.19679E-01   -0.86068E-02  7336   0.127E+00    0.650E-01
DAV:   5    -0.848221130804E+03    0.78071E-03   -0.40491E-02  7952   0.739E-01    0.208E-01
DAV:   6    -0.848220920558E+03    0.21025E-03   -0.26220E-03  7464   0.297E-01    0.150E-01
DAV:   7    -0.848221030417E+03   -0.10986E-03   -0.13423E-03  7680   0.134E-01    0.794E-02
DAV:   8    -0.848220986686E+03    0.43731E-04   -0.15226E-04  5440   0.887E-02    0.211E-02
DAV:   9    -0.848220996377E+03   -0.96908E-05   -0.11775E-04  5192   0.367E-02
   1 F= -.84822100E+03 E0= -.84822100E+03  d E =-.857789E-30
```

This is critic2's table, with the atoms in order of atomic number. Volumes are in bohr³, each of 0.14818 Å³. The last column has the valence electrons in each basin, and the columns cp, ncp and mult, which label the sites, aren't used. Nor are Pop and Lap, the sums of the whole density and its Laplacian, which the cusps spoil.

```
* Integrated atomic properties
# Integrable properties 1 to 4
# Id   cp   ncp   Name  Z   mult     Volume            Pop             Lap          electrons
  1    1    1      O    8   --   1.02835483E+02  9.18140754E+00  6.83598453E-03  7.19989297E+00
  2    2    2      O    8   --   1.01892250E+02  9.22874030E+00  3.32571228E+00  7.20022103E+00
  3    3    3      O    8   --   1.08452226E+02  9.24987428E+00 -6.68971765E-02  7.19076218E+00
  4    4    4      O    8   --   1.05982785E+02  9.34223132E+00 -1.57058980E-01  7.19349345E+00
  5    5    5      O    8   --   1.01889479E+02  9.18312847E+00  2.32351599E-01  7.18934440E+00
  6    6    6      O    8   --   1.03713963E+02  9.18229503E+00 -7.65387937E-01  7.19083181E+00
  7    7    7      O    8   --   9.98895780E+01  9.25588652E+00 -4.35674917E+00  7.19338665E+00
  8    8    8      O    8   --   1.01764889E+02  9.18481586E+00 -1.73696345E+00  7.19226581E+00
  9    9    9      O    8   --   9.93448225E+01  9.20802813E+00 -9.99301300E-01  7.17524335E+00
  10   10   10     O    8   --   1.07836689E+02  9.19656515E+00 -2.77497539E-01  7.18497472E+00
  11   11   11     O    8   --   1.01397413E+02  9.25626790E+00  1.92140173E+00  7.20036281E+00
  12   12   12     O    8   --   1.07090501E+02  9.19213051E+00 -9.40434438E-02  7.18187124E+00
  13   13   13     O    8   --   1.00926727E+02  9.17461777E+00  5.68539806E-01  7.19422298E+00
  14   14   14     O    8   --   1.00776259E+02  9.19494080E+00 -6.02223017E-02  7.17686817E+00
  15   15   15     O    8   --   1.08595157E+02  9.20748520E+00 -8.36500715E-02  7.18349162E+00
  16   16   16     O    8   --   1.06918501E+02  9.15811219E+00 -1.73211155E-01  7.17352795E+00
  17   17   17     O    8   --   1.00499597E+02  9.17974226E+00 -9.01381857E-01  7.17300726E+00
  18   18   18     O    8   --   9.89991736E+01  9.22939281E+00  5.43094317E+00  7.18019011E+00
  19   19   19     O    8   --   1.02595870E+02  9.15905773E+00 -3.49788968E+00  7.19659654E+00
  20   20   20     O    8   --   9.82538688E+01  9.15386233E+00 -2.29396968E+00  7.15432293E+00
  21   21   21     O    8   --   1.03365402E+02  9.13632115E+00  1.20844586E+00  7.16646771E+00
  22   22   22     O    8   --   1.07798289E+02  9.19845187E+00  2.00186899E+00  7.18214941E+00
  23   23   23     O    8   --   1.01941678E+02  9.16511625E+00  8.63482288E-01  7.19995250E+00
  24   24   24     O    8   --   1.07650582E+02  9.20601267E+00  4.89718054E-01  7.19937243E+00
  25   25   25     O    8   --   9.87781065E+01  9.18024843E+00  1.17995904E+00  7.15737266E+00
  26   26   26     O    8   --   1.02762575E+02  9.21367315E+00  6.37014328E-01  7.19678153E+00
  27   27   27     O    8   --   1.05097865E+02  9.20335372E+00 -1.40895302E-01  7.18567270E+00
  28   28   28     O    8   --   1.09329561E+02  9.22401740E+00  2.61301806E+00  7.19003318E+00
  29   29   29     O    8   --   1.01777447E+02  9.23332584E+00 -3.78512071E-02  7.19548848E+00
  30   30   30     O    8   --   1.03232877E+02  9.19066371E+00  7.52054417E-01  7.17676972E+00
  31   31   31     O    8   --   9.85657364E+01  9.20064644E+00 -1.10462225E+00  7.17373530E+00
  32   32   32     O    8   --   1.00859270E+02  9.17151024E+00 -1.03159010E+00  7.19252116E+00
  33   33   33     O    8   --   1.01739508E+02  9.20327384E+00 -6.56259717E-01  7.19268167E+00
  34   34   34     O    8   --   1.09265572E+02  9.22811579E+00 -1.57129121E-01  7.20026826E+00
  35   35   35     O    8   --   9.92191352E+01  9.37507028E+00  4.38201494E-01  7.17785723E+00
  36   36   36     O    8   --   1.08583808E+02  9.20812236E+00  1.12889409E-01  7.19757160E+00
  37   37   37     Se   34  --   9.14576115E+01  3.10786484E+01  2.33322481E-01  4.07351386E+00
  38   38   38     Se   34  --   9.34835029E+01  3.05864523E+01 -9.65803780E-02  4.08379742E+00
  39   39   39     Se   34  --   9.48013936E+01  3.08537782E+01  6.16555596E-01  4.07464299E+00
  40   40   40     Se   34  --   9.38914767E+01  3.04790788E+01  9.09230043E-02  4.07770566E+00
  41   41   41     Se   34  --   9.57523161E+01  3.09417517E+01  4.07778582E-02  4.06476018E+00
  42   42   42     Se   34  --   9.34804966E+01  3.05182557E+01  9.78628345E-02  4.08570706E+00
  43   43   43     Se   34  --   9.53260612E+01  3.40635157E+01 -3.09417285E+00  4.08221742E+00
  44   44   44     Se   34  --   9.37219192E+01  3.10173139E+01  1.13589458E-01  4.07578991E+00
  45   45   45     Se   34  --   9.43716960E+01  3.06345113E+01 -1.72107617E-01  4.07119011E+00
  46   46   46     Se   34  --   9.70601408E+01  3.09386094E+01  3.53715972E-01  4.09021984E+00
  47   47   47     Se   34  --   9.45860815E+01  3.05385773E+01  3.33877830E-02  4.08352099E+00
  48   48   48     Se   34  --   9.40725981E+01  3.31360481E+01 -7.06079601E-01  4.07825387E+00
  49   49   49     Sr   38  --   1.16502365E+02  3.54761658E+01  4.30589440E-01  8.31223111E+00
  50   50   50     Sr   38  --   1.15139740E+02  3.46931920E+01  4.32374854E-01  8.31349278E+00
  51   51   51     Sr   38  --   1.15206394E+02  3.47166608E+01 -4.60288427E-01  8.31383716E+00
  52   52   52     Sr   38  --   1.16762427E+02  3.72099644E+01 -1.98914033E+00  8.31219615E+00
  53   53   53     Ba   56  --   1.55601883E+02  5.23775190E+01  5.07864181E-01  8.34607014E+00
  54   54   54     Ba   56  --   1.57085178E+02  5.29054366E+01 -4.19892985E-01  8.34625509E+00
  55   55   55     Ba   56  --   1.58409064E+02  5.28941994E+01  2.33235739E+00  8.34681930E+00
  56   56   56     Ba   56  --   1.59047414E+02  5.23696755E+01  1.84254535E+00  8.34401543E+00
  57   57   57     Ba   56  --   1.57214383E+02  5.37755095E+01  3.97609059E+00  8.34790702E+00
  58   58   58     Ba   56  --   1.58568110E+02  5.24548619E+01 -3.44117609E-01  8.34437617E+00
  59   59   59     Pb   82  --   1.46849698E+02  7.80667236E+01 -3.69006417E+00  1.45125758E+01
  60   60   60     Pb   82  --   1.45762048E+02  7.82356437E+01 -3.31937789E+00  1.45093335E+01
------------------------------------------------------------------------------------------------
  Sum                            6.55377664E+03  1.32141860E+03 -8.85025386E-12  4.20000002E+02
```

critic2 took 12.0 s, reading the grids included, with 16 threads (Intel(R) Xeon(R) Processor).

The basins hold 420.000 of the cell's 420 valence electrons, and fill 971.17 of its 971.17 Å³. An atom's charge is the valence count that the calculation gives it, less the electrons N in its basin. Its radius is that of a sphere of the basin's volume.

| Site | Atoms | Fractional position | Valence | N | Charge (e) | Volume (Å³) | Radius (Å) |
| --- | --- | --- | --- | --- | --- | --- | --- |
| Ba1 | 1 | 0.499 0.960 0.790 | 10 | 8.346 | +1.654 | 23.06 | 1.77 |
| Ba2 | 1 | 0.331 0.626 0.957 | 10 | 8.346 | +1.654 | 23.28 | 1.77 |
| Ba3 | 1 | 0.498 0.040 0.206 | 10 | 8.347 | +1.653 | 23.47 | 1.78 |
| Ba4 | 1 | 0.669 0.294 0.623 | 10 | 8.344 | +1.656 | 23.57 | 1.78 |
| Ba5 | 1 | 0.998 0.960 0.287 | 10 | 8.348 | +1.652 | 23.30 | 1.77 |
| Ba6 | 1 | 0.163 0.371 0.542 | 10 | 8.344 | +1.656 | 23.50 | 1.78 |
| Sr1 | 1 | 0.320 0.704 0.375 | 10 | 8.312 | +1.688 | 17.26 | 1.60 |
| Sr2 | 1 | 0.661 0.371 0.041 | 10 | 8.313 | +1.687 | 17.06 | 1.60 |
| Sr3 | 1 | 0.840 0.627 0.455 | 10 | 8.314 | +1.686 | 17.07 | 1.60 |
| Sr4 | 1 | 0.174 0.301 0.126 | 10 | 8.312 | +1.688 | 17.30 | 1.60 |
| Pb1 | 1 | 0.819 0.693 0.878 | 16 | 14.513 | +1.487 | 21.76 | 1.73 |
| Pb2 | 1 | 0.986 0.022 0.706 | 16 | 14.509 | +1.491 | 21.60 | 1.73 |
| Se1 | 1 | 0.008 0.610 0.151 | 6 | 4.074 | +1.926 | 13.55 | 1.48 |
| Se2 | 1 | 0.659 0.716 0.186 | 6 | 4.084 | +1.916 | 13.85 | 1.49 |
| Se3 | 1 | 0.170 0.948 0.978 | 6 | 4.075 | +1.925 | 14.05 | 1.50 |
| Se4 | 1 | 0.488 0.391 0.347 | 6 | 4.078 | +1.922 | 13.91 | 1.49 |
| Se5 | 1 | 0.344 0.278 0.817 | 6 | 4.065 | +1.935 | 14.19 | 1.50 |
| Se6 | 1 | 0.987 0.390 0.859 | 6 | 4.086 | +1.914 | 13.85 | 1.49 |
| Se7 | 1 | 0.513 0.612 0.644 | 6 | 4.082 | +1.918 | 14.13 | 1.50 |
| Se8 | 1 | 0.826 0.056 0.014 | 6 | 4.076 | +1.924 | 13.89 | 1.49 |
| Se9 | 1 | 0.676 0.942 0.480 | 6 | 4.071 | +1.929 | 13.98 | 1.49 |
| Se10 | 1 | 0.319 0.046 0.515 | 6 | 4.090 | +1.910 | 14.38 | 1.51 |
| Se11 | 1 | 0.842 0.285 0.309 | 6 | 4.083 | +1.917 | 14.02 | 1.50 |
| Se12 | 1 | 0.148 0.721 0.681 | 6 | 4.078 | +1.922 | 13.94 | 1.49 |
| O1 | 1 | 0.318 0.454 0.351 | 6 | 7.200 | -1.200 | 15.24 | 1.54 |
| O2 | 1 | 0.342 0.886 0.976 | 6 | 7.200 | -1.200 | 15.10 | 1.53 |
| O3 | 1 | 0.635 0.600 0.263 | 6 | 7.191 | -1.191 | 16.07 | 1.57 |
| O4 | 1 | 0.868 0.400 0.232 | 6 | 7.194 | -1.194 | 15.71 | 1.55 |
| O5 | 1 | 0.189 0.055 0.128 | 6 | 7.189 | -1.189 | 15.10 | 1.53 |
| O6 | 1 | 0.484 0.771 0.197 | 6 | 7.191 | -1.191 | 15.37 | 1.54 |
| O7 | 1 | 0.024 0.707 0.305 | 6 | 7.193 | -1.193 | 14.80 | 1.52 |
| O8 | 1 | 0.474 0.296 0.193 | 6 | 7.192 | -1.192 | 15.08 | 1.53 |
| O9 | 1 | 0.643 0.618 0.031 | 6 | 7.175 | -1.175 | 14.72 | 1.52 |
| O10 | 1 | 0.777 0.938 0.087 | 6 | 7.185 | -1.185 | 15.98 | 1.56 |
| O11 | 1 | 0.180 0.551 0.149 | 6 | 7.200 | -1.200 | 15.03 | 1.53 |
| O12 | 1 | 0.045 0.726 0.073 | 6 | 7.182 | -1.182 | 15.87 | 1.56 |
| O13 | 1 | 0.658 0.123 0.021 | 6 | 7.194 | -1.194 | 14.96 | 1.53 |
| O14 | 1 | 0.689 0.558 0.637 | 6 | 7.177 | -1.177 | 14.93 | 1.53 |
| O15 | 1 | 0.951 0.287 0.948 | 6 | 7.184 | -1.184 | 16.09 | 1.57 |
| O16 | 1 | 0.207 0.055 0.892 | 6 | 7.173 | -1.173 | 15.84 | 1.56 |
| O17 | 1 | 0.532 0.708 0.799 | 6 | 7.173 | -1.173 | 14.89 | 1.53 |
| O18 | 1 | 0.814 0.452 0.862 | 6 | 7.180 | -1.180 | 14.67 | 1.52 |
| O19 | 1 | 0.354 0.372 0.972 | 6 | 7.197 | -1.197 | 15.20 | 1.54 |
| O20 | 1 | 0.812 0.961 0.860 | 6 | 7.154 | -1.154 | 14.56 | 1.51 |
| O21 | 1 | 0.972 0.287 0.709 | 6 | 7.167 | -1.167 | 15.32 | 1.54 |
| O22 | 1 | 0.109 0.603 0.756 | 6 | 7.182 | -1.182 | 15.97 | 1.56 |
| O23 | 1 | 0.519 0.223 0.815 | 6 | 7.200 | -1.200 | 15.11 | 1.53 |
| O24 | 1 | 0.381 0.397 0.743 | 6 | 7.199 | -1.199 | 15.95 | 1.56 |
| O25 | 1 | 0.975 0.780 0.683 | 6 | 7.157 | -1.157 | 14.64 | 1.52 |
| O26 | 1 | 0.016 0.228 0.299 | 6 | 7.197 | -1.197 | 15.23 | 1.54 |
| O27 | 1 | 0.283 0.927 0.588 | 6 | 7.186 | -1.186 | 15.57 | 1.55 |
| O28 | 1 | 0.536 0.725 0.563 | 6 | 7.190 | -1.190 | 16.20 | 1.57 |
| O29 | 1 | 0.858 0.383 0.463 | 6 | 7.196 | -1.196 | 15.08 | 1.53 |
| O30 | 1 | 0.149 0.108 0.521 | 6 | 7.177 | -1.177 | 15.30 | 1.54 |
| O31 | 1 | 0.695 0.040 0.633 | 6 | 7.174 | -1.174 | 14.61 | 1.52 |
| O32 | 1 | 0.138 0.626 0.527 | 6 | 7.192 | -1.192 | 14.95 | 1.53 |
| O33 | 1 | 0.307 0.948 0.361 | 6 | 7.193 | -1.193 | 15.08 | 1.53 |
| O34 | 1 | 0.446 0.274 0.423 | 6 | 7.200 | -1.200 | 16.19 | 1.57 |
| O35 | 1 | 0.843 0.875 0.475 | 6 | 7.178 | -1.178 | 14.70 | 1.52 |
| O36 | 1 | 0.720 0.057 0.403 | 6 | 7.198 | -1.198 | 16.09 | 1.57 |

For an error bar the charges were found again in r²SCAN with lighter settings: 500 eV, a 1×1×1 mesh, a grid of 108×128×144 points and no rVV10.

```
* Integrated atomic properties
# Integrable properties 1 to 4
# Id   cp   ncp   Name  Z   mult     Volume            Pop             Lap          electrons
  1    1    1      O    8   --   1.02750960E+02  9.17865015E+00  2.13992018E+00  7.19959766E+00
  2    2    2      O    8   --   1.01869519E+02  9.15869425E+00  3.31505589E+00  7.19974383E+00
  3    3    3      O    8   --   1.08431217E+02  9.19793898E+00  9.80041003E-01  7.18952172E+00
  4    4    4      O    8   --   1.06007159E+02  9.18920188E+00  4.66015302E-01  7.19283210E+00
  5    5    5      O    8   --   1.02019237E+02  9.15299422E+00  4.96211492E-02  7.19041880E+00
  6    6    6      O    8   --   1.03690406E+02  9.13904600E+00  4.16123714E+00  7.19087231E+00
  7    7    7      O    8   --   1.00046533E+02  9.12872593E+00  1.10663233E+00  7.19478216E+00
  8    8    8      O    8   --   1.01935113E+02  9.31212930E+00 -9.94529595E-01  7.19386214E+00
  9    9    9      O    8   --   9.95448733E+01  9.13014028E+00 -1.11028816E+00  7.17749247E+00
  10   10   10     O    8   --   1.07876568E+02  9.21488784E+00  7.52003002E-01  7.18561328E+00
  11   11   11     O    8   --   1.01344560E+02  9.11880277E+00  1.36561662E-01  7.20045781E+00
  12   12   12     O    8   --   1.07132697E+02  9.21440321E+00  3.33297624E-01  7.18182326E+00
  13   13   13     O    8   --   1.00868035E+02  9.33142440E+00  1.23902234E+00  7.19410569E+00
  14   14   14     O    8   --   1.00854572E+02  9.10229841E+00  1.22670356E+00  7.17736640E+00
  15   15   15     O    8   --   1.08616422E+02  9.15235606E+00  1.18573238E+00  7.18447178E+00
  16   16   16     O    8   --   1.06969986E+02  9.15693106E+00  2.68805570E-01  7.17371048E+00
  17   17   17     O    8   --   1.00629081E+02  9.12921827E+00  1.05958872E+01  7.17375430E+00
  18   18   18     O    8   --   9.89260716E+01  9.28783957E+00  2.26699404E+00  7.17999687E+00
  19   19   19     O    8   --   1.02802187E+02  9.16442850E+00  6.91344615E+00  7.19830379E+00
  20   20   20     O    8   --   9.84942101E+01  9.20584773E+00 -3.93923719E+00  7.15716249E+00
  21   21   21     O    8   --   1.03416198E+02  9.24270098E+00  4.15612681E+00  7.16713952E+00
  22   22   22     O    8   --   1.07798404E+02  9.20147634E+00  2.40442571E+00  7.17974193E+00
  23   23   23     O    8   --   1.01867242E+02  9.17040418E+00  2.27286345E+00  7.19937618E+00
  24   24   24     O    8   --   1.07718936E+02  9.32484409E+00  7.54543170E-01  7.19912668E+00
  25   25   25     O    8   --   9.86173772E+01  9.12747707E+00  2.62353607E+00  7.15748273E+00
  26   26   26     O    8   --   1.02758392E+02  9.23959726E+00  5.22424645E+00  7.19659339E+00
  27   27   27     O    8   --   1.05071233E+02  9.13817032E+00  1.23204604E-01  7.18298475E+00
  28   28   28     O    8   --   1.09374304E+02  9.34771815E+00  1.00265869E-01  7.18930754E+00
  29   29   29     O    8   --   1.01957946E+02  9.17029778E+00  9.18062295E-01  7.19737257E+00
  30   30   30     O    8   --   1.03227821E+02  9.39491186E+00  6.36626117E-01  7.17761960E+00
  31   31   31     O    8   --   9.86783597E+01  9.51025470E+00  6.48049432E-01  7.17435011E+00
  32   32   32     O    8   --   1.00969012E+02  9.31374024E+00  8.80857096E-01  7.19379093E+00
  33   33   33     O    8   --   1.01912847E+02  9.21938203E+00 -1.24679343E+00  7.19451617E+00
  34   34   34     O    8   --   1.09305918E+02  9.35408901E+00  6.26901246E-01  7.20041263E+00
  35   35   35     O    8   --   9.92412007E+01  9.22035552E+00  1.20327884E+00  7.17837156E+00
  36   36   36     O    8   --   1.08646747E+02  9.21416488E+00  3.48809355E-01  7.19818057E+00
  37   37   37     Se   34  --   9.13285861E+01  3.34062189E+01  1.49395929E+00  4.07405929E+00
  38   38   38     Se   34  --   9.32761398E+01  3.10355081E+01 -1.44712878E+00  4.08334485E+00
  39   39   39     Se   34  --   9.46151792E+01  3.05569863E+01 -2.50422110E-01  4.07460347E+00
  40   40   40     Se   34  --   9.37737418E+01  3.25137107E+01 -2.61837137E-01  4.07838365E+00
  41   41   41     Se   34  --   9.55352373E+01  3.06611488E+01 -1.88099181E-01  4.06477488E+00
  42   42   42     Se   34  --   9.34083757E+01  3.10252211E+01 -6.95241075E-01  4.08721026E+00
  43   43   43     Se   34  --   9.51201396E+01  3.04148551E+01 -5.17019924E-01  4.08250348E+00
  44   44   44     Se   34  --   9.35418117E+01  3.61944670E+01 -7.57504395E-01  4.07630203E+00
  45   45   45     Se   34  --   9.42503503E+01  3.07160917E+01  4.49626786E-01  4.07225341E+00
  46   46   46     Se   34  --   9.67902594E+01  3.06963334E+01 -5.54928823E-01  4.09005420E+00
  47   47   47     Se   34  --   9.43573825E+01  3.04892052E+01 -2.18090727E-01  4.08339836E+00
  48   48   48     Se   34  --   9.38890360E+01  3.55500408E+01 -1.57585041E+00  4.07974350E+00
  49   49   49     Sr   38  --   1.16547415E+02  3.48812547E+01 -1.20662933E+00  8.31097709E+00
  50   50   50     Sr   38  --   1.15177128E+02  3.46501365E+01 -2.91095151E-01  8.31177647E+00
  51   51   51     Sr   38  --   1.15295238E+02  3.46766929E+01 -2.31364539E+00  8.31310507E+00
  52   52   52     Sr   38  --   1.16812874E+02  3.47134390E+01 -6.86021099E-01  8.31090078E+00
  53   53   53     Ba   56  --   1.55604079E+02  5.92029867E+01 -1.22694878E+01  8.34426173E+00
  54   54   54     Ba   56  --   1.57086404E+02  5.51562725E+01 -9.82306592E+00  8.34497247E+00
  55   55   55     Ba   56  --   1.58420833E+02  5.36047468E+01 -3.84595537E+00  8.34516019E+00
  56   56   56     Ba   56  --   1.59065516E+02  5.16642762E+01 -2.02301744E+00  8.34208978E+00
  57   57   57     Ba   56  --   1.57243623E+02  5.49556286E+01 -7.90889261E+00  8.34657810E+00
  58   58   58     Ba   56  --   1.58603373E+02  5.08826880E+01 -2.06817500E+00  8.34269752E+00
  59   59   59     Pb   82  --   1.46890121E+02  7.31858615E+01  9.40558854E-01  1.45105685E+01
  60   60   60     Pb   82  --   1.45772456E+02  7.39116738E+01 -6.74996192E+00  1.45080235E+01
------------------------------------------------------------------------------------------------
  Sum                            6.55377664E+03  1.32660099E+03 -1.01385567E-11  4.19999999E+02
```

critic2 took 10.4 s, reading the grids included, with 16 threads (AMD EPYC).

Then they were found with those settings in the hybrid HSE06.

```
       N       E                     dE             d eps       ncg     rms          rms(c)
DAV:   1    -0.472119216361E+03   -0.47212E+03   -0.13134E+01   752   0.164E+01    0.557E+00
DAV:   2    -0.472171270614E+03   -0.52054E-01   -0.74125E-01   848   0.385E+00    0.705E+00
DAV:   3    -0.472128747522E+03    0.42523E-01   -0.11846E-01   880   0.184E+00    0.697E+00
DAV:   4    -0.472109858035E+03    0.18889E-01   -0.32329E-02   832   0.102E+00    0.569E+00
DAV:   5    -0.472102515919E+03    0.73421E-02   -0.10261E-02   560   0.569E-01    0.440E+00
DAV:   6    -0.472099748896E+03    0.27670E-02   -0.44612E-03   496   0.353E-01    0.338E+00
DAV:   7    -0.472098654220E+03    0.10947E-02   -0.17095E-03   368   0.239E-01    0.255E+00
DAV:   8    -0.472098227254E+03    0.42697E-03   -0.11818E-03   368   0.196E-01    0.193E+00
DAV:   9    -0.472098087172E+03    0.14008E-03   -0.79308E-04   352   0.173E-01    0.147E+00
DAV:  10    -0.472098056412E+03    0.30760E-04   -0.56885E-04   352   0.147E-01    0.112E+00
DAV:  11    -0.472098074144E+03   -0.17732E-04   -0.44160E-04   304   0.123E-01    0.850E-01
DAV:  12    -0.472098104423E+03   -0.30279E-04   -0.29421E-04   304   0.106E-01    0.650E-01
DAV:  13    -0.472098132739E+03   -0.28316E-04   -0.20902E-04   304   0.952E-02    0.497E-01
DAV:  14    -0.472098158746E+03   -0.26007E-04   -0.15371E-04   304   0.748E-02
   1 F= -.47209816E+03 E0= -.47209816E+03  d E =-.198832E-61
```

```
* Integrated atomic properties
# Integrable properties 1 to 4
# Id   cp   ncp   Name  Z   mult     Volume            Pop             Lap          electrons
  1    1    1      O    8   --   1.03045079E+02  9.19233379E+00  2.14839497E+00  7.21275715E+00
  2    2    2      O    8   --   1.02279499E+02  9.17417118E+00  3.20310178E+00  7.21480867E+00
  3    3    3      O    8   --   1.08813984E+02  9.21411763E+00  1.00515510E+00  7.20528334E+00
  4    4    4      O    8   --   1.06369354E+02  9.20489914E+00  4.51558667E-01  7.20807182E+00
  5    5    5      O    8   --   1.02395779E+02  9.16828536E+00  3.95822294E-02  7.20531560E+00
  6    6    6      O    8   --   1.04053643E+02  9.15379787E+00  4.26623265E+00  7.20516039E+00
  7    7    7      O    8   --   1.00331529E+02  9.14287954E+00  1.58830608E+00  7.20841379E+00
  8    8    8      O    8   --   1.02241084E+02  9.32630420E+00 -6.84144669E-01  7.20754544E+00
  9    9    9      O    8   --   1.00125282E+02  9.14835120E+00 -1.18350468E+00  7.19523790E+00
  10   10   10     O    8   --   1.08561076E+02  9.23466660E+00  9.65575645E-01  7.20506156E+00
  11   11   11     O    8   --   1.01625691E+02  9.13244974E+00  2.04775687E-01  7.21359092E+00
  12   12   12     O    8   --   1.07881429E+02  9.23556811E+00  3.80350155E-01  7.20255399E+00
  13   13   13     O    8   --   1.01221890E+02  9.34621911E+00  1.26293548E+00  7.20850396E+00
  14   14   14     O    8   --   1.01411424E+02  9.11981861E+00  1.17884766E+00  7.19450227E+00
  15   15   15     O    8   --   1.09129665E+02  9.16999489E+00  1.18887542E+00  7.20180301E+00
  16   16   16     O    8   --   1.07685505E+02  9.17774677E+00  3.02929284E-01  7.19422191E+00
  17   17   17     O    8   --   1.01277040E+02  9.14793245E+00  1.05064519E+01  7.19210175E+00
  18   18   18     O    8   --   9.95031327E+01  9.30569529E+00  2.21820063E+00  7.19754169E+00
  19   19   19     O    8   --   1.03127041E+02  9.17881958E+00  6.87934010E+00  7.21229901E+00
  20   20   20     O    8   --   9.93002687E+01  9.22770547E+00 -2.80945582E+00  7.17862454E+00
  21   21   21     O    8   --   1.04050627E+02  9.26178426E+00  4.23167091E+00  7.18588164E+00
  22   22   22     O    8   --   1.08494454E+02  9.22155152E+00  2.40292077E+00  7.19951198E+00
  23   23   23     O    8   --   1.02231162E+02  9.18507322E+00  2.02916686E+00  7.21367338E+00
  24   24   24     O    8   --   1.08257179E+02  9.34236523E+00  7.18371603E-01  7.21640511E+00
  25   25   25     O    8   --   9.93541966E+01  9.14824803E+00  2.54425411E+00  7.17787175E+00
  26   26   26     O    8   --   1.03124207E+02  9.25410902E+00  5.20467516E+00  7.21063538E+00
  27   27   27     O    8   --   1.05673219E+02  9.15726792E+00  1.52705372E-01  7.20175382E+00
  28   28   28     O    8   --   1.09814431E+02  9.36430926E+00  5.67310111E-02  7.20570448E+00
  29   29   29     O    8   --   1.02321381E+02  9.18516314E+00  9.60858081E-01  7.21172494E+00
  30   30   30     O    8   --   1.03850579E+02  9.41308733E+00  6.75158818E-01  7.19553753E+00
  31   31   31     O    8   --   9.92934157E+01  9.52858714E+00  9.15554773E-01  7.19243588E+00
  32   32   32     O    8   --   1.01272595E+02  9.32796708E+00  9.45207961E-01  7.20762551E+00
  33   33   33     O    8   --   1.02292969E+02  9.23432453E+00 -1.28759845E+00  7.20906390E+00
  34   34   34     O    8   --   1.09847980E+02  9.37148703E+00  6.51039827E-01  7.21741062E+00
  35   35   35     O    8   --   9.97831051E+01  9.23772415E+00  1.23264515E+00  7.19538151E+00
  36   36   36     O    8   --   1.09182264E+02  9.23148203E+00  3.21394808E-01  7.21518854E+00
  37   37   37     Se   34  --   9.06739904E+01  3.33718852E+01  1.37062810E+00  4.04040601E+00
  38   38   38     Se   34  --   9.26214871E+01  3.10014665E+01 -1.48201433E+00  4.05005586E+00
  39   39   39     Se   34  --   9.40342993E+01  3.05237090E+01 -3.20949256E-01  4.04217423E+00
  40   40   40     Se   34  --   9.31018651E+01  3.24794119E+01 -2.94506642E-01  4.04470922E+00
  41   41   41     Se   34  --   9.49272653E+01  3.06275313E+01 -2.11763393E-01  4.03201493E+00
  42   42   42     Se   34  --   9.27401843E+01  3.09907266E+01 -6.63221811E-01  4.05358508E+00
  43   43   43     Se   34  --   9.44528101E+01  3.03803286E+01 -4.15165172E-01  4.04884984E+00
  44   44   44     Se   34  --   9.28576396E+01  3.61595271E+01 -7.92482721E-01  4.04213099E+00
  45   45   45     Se   34  --   9.35722872E+01  3.06812664E+01  4.46669164E-01  4.03830913E+00
  46   46   46     Se   34  --   9.61210426E+01  3.06618082E+01 -5.15907660E-01  4.05642060E+00
  47   47   47     Se   34  --   9.36997112E+01  3.04552569E+01 -2.48438432E-01  4.05012433E+00
  48   48   48     Se   34  --   9.32299988E+01  3.55155632E+01 -1.85862177E+00  4.04613524E+00
  49   49   49     Sr   38  --   1.16334434E+02  3.48729877E+01 -1.25610195E+00  8.30288438E+00
  50   50   50     Sr   38  --   1.14951020E+02  3.46419697E+01 -3.11024166E-01  8.30372319E+00
  51   51   51     Sr   38  --   1.15069434E+02  3.46685949E+01 -2.36444932E+00  8.30512541E+00
  52   52   52     Sr   38  --   1.16596451E+02  3.47053933E+01 -7.01714372E-01  8.30294593E+00
  53   53   53     Ba   56  --   1.54870822E+02  5.91896289E+01 -1.19299726E+01  8.33131337E+00
  54   54   54     Ba   56  --   1.56350115E+02  5.51429128E+01 -9.61483498E+00  8.33191143E+00
  55   55   55     Ba   56  --   1.57691227E+02  5.35910054E+01 -4.14426965E+00  8.33178574E+00
  56   56   56     Ba   56  --   1.58329842E+02  5.16507094E+01 -2.16909253E+00  8.32887331E+00
  57   57   57     Ba   56  --   1.56510916E+02  5.49422492E+01 -8.21800215E+00  8.33347699E+00
  58   58   58     Ba   56  --   1.57866040E+02  5.08692110E+01 -1.98567110E+00  8.32942970E+00
  59   59   59     Pb   82  --   1.44512065E+02  7.31424361E+01 -1.80912870E-01  1.44676098E+01
  60   60   60     Pb   82  --   1.43438534E+02  7.38698523E+01 -7.00644542E+00  1.44667994E+01
------------------------------------------------------------------------------------------------
  Sum                            6.55377664E+03  1.32660172E+03 -3.14770432E-12  4.19999999E+02
```

The error bar is the root of the sum of the squares of the two changes in each element's mean. It covers the settings and the choice between these two functionals, and not the choice of how to divide space.

| Element | First run (e) | Lighter settings (e) | HSE06 (e) | ± |
| --- | --- | --- | --- | --- |
| Ba | +1.654 | +1.656 | +1.669 | 0.013 |
| Sr | +1.687 | +1.688 | +1.696 | 0.008 |
| Pb | +1.489 | +1.491 | +1.533 | 0.042 |
| Se | +1.922 | +1.921 | +1.955 | 0.033 |
| O | -1.186 | -1.187 | -1.203 | 0.017 |

Hirshfeld's rule divides space otherwise. It shares the density at each point among the atoms in proportion to their free, neutral densities, and usually gives smaller charges. Here it was applied to the smooth valence density of the first run.

```
* Integrated atomic properties
# Integrable properties 1 to 4
# Id   cp   ncp   Name  Z   mult     Volume            Pop             Lap          electrons
  1    1    1      O    8   --   6.21749236E+01  8.27060205E+00 -2.39458013E+00  6.27412010E+00
  2    2    2      O    8   --   6.21046056E+01  8.33216169E+00 -2.40037369E+00  6.28879180E+00
  3    3    3      O    8   --   6.45183146E+01  8.35193917E+00 -2.31868856E+00  6.27723509E+00
  4    4    4      O    8   --   6.35039433E+01  8.43918871E+00 -2.34916061E+00  6.27489547E+00
  5    5    5      O    8   --   6.23480250E+01  8.28768716E+00 -2.38078413E+00  6.27897736E+00
  6    6    6      O    8   --   6.29352317E+01  8.28092884E+00 -2.37512310E+00  6.27426526E+00
  7    7    7      O    8   --   6.15076928E+01  8.35394242E+00 -2.39617424E+00  6.27646748E+00
  8    8    8      O    8   --   6.19467668E+01  8.27986025E+00 -2.39626879E+00  6.27230163E+00
  9    9    9      O    8   --   6.13774388E+01  8.32276107E+00 -2.36283294E+00  6.27509128E+00
  10   10   10     O    8   --   6.51668679E+01  8.32295423E+00 -2.27315236E+00  6.29650395E+00
  11   11   11     O    8   --   6.16839624E+01  8.34682042E+00 -2.40469507E+00  6.27592949E+00
  12   12   12     O    8   --   6.49609099E+01  8.31836736E+00 -2.27706848E+00  6.29332981E+00
  13   13   13     O    8   --   6.18979566E+01  8.27516528E+00 -2.37903760E+00  6.27981084E+00
  14   14   14     O    8   --   6.25968689E+01  8.31014142E+00 -2.31665082E+00  6.27664059E+00
  15   15   15     O    8   --   6.56050697E+01  8.32936904E+00 -2.25492286E+00  6.28984775E+00
  16   16   16     O    8   --   6.47391312E+01  8.28630373E+00 -2.25468335E+00  6.28636351E+00
  17   17   17     O    8   --   6.22131875E+01  8.30060393E+00 -2.33828500E+00  6.27871547E+00
  18   18   18     O    8   --   6.12309443E+01  8.34180727E+00 -2.36630841E+00  6.27784160E+00
  19   19   19     O    8   --   6.21627899E+01  8.25437487E+00 -2.38707396E+00  6.27701822E+00
  20   20   20     O    8   --   6.20997112E+01  8.29687240E+00 -2.26321350E+00  6.28164711E+00
  21   21   21     O    8   --   6.39091405E+01  8.26773900E+00 -2.28559025E+00  6.28231300E+00
  22   22   22     O    8   --   6.53108239E+01  8.32482687E+00 -2.26618798E+00  6.29337505E+00
  23   23   23     O    8   --   6.21771897E+01  8.26252554E+00 -2.38290593E+00  6.28236154E+00
  24   24   24     O    8   --   6.47168955E+01  8.31513974E+00 -2.33655989E+00  6.29392330E+00
  25   25   25     O    8   --   6.21485866E+01  8.31256118E+00 -2.26437903E+00  6.27403779E+00
  26   26   26     O    8   --   6.23926447E+01  8.30892876E+00 -2.39544944E+00  6.27703465E+00
  27   27   27     O    8   --   6.40999089E+01  8.32366839E+00 -2.28182069E+00  6.29054366E+00
  28   28   28     O    8   --   6.54762902E+01  8.33189175E+00 -2.30119973E+00  6.28263878E+00
  29   29   29     O    8   --   6.21721177E+01  8.33436384E+00 -2.39892060E+00  6.28162523E+00
  30   30   30     O    8   --   6.34638448E+01  8.31205795E+00 -2.31158821E+00  6.28266815E+00
  31   31   31     O    8   --   6.16834336E+01  8.32211890E+00 -2.33718999E+00  6.27973242E+00
  32   32   32     O    8   --   6.17596520E+01  8.26908223E+00 -2.38376606E+00  6.27510305E+00
  33   33   33     O    8   --   6.21215025E+01  8.30493350E+00 -2.39658841E+00  6.27947994E+00
  34   34   34     O    8   --   6.49560832E+01  8.33206551E+00 -2.35045006E+00  6.28972153E+00
  35   35   35     O    8   --   6.18613666E+01  8.48822192E+00 -2.34497860E+00  6.27559880E+00
  36   36   36     O    8   --   6.47963106E+01  8.31533317E+00 -2.33912193E+00  6.29013054E+00
  37   37   37     Se   34  --   1.25923067E+02  3.24858163E+01  2.78048131E+00  5.54289244E+00
  38   38   38     Se   34  --   1.28235187E+02  3.19820910E+01  2.72976978E+00  5.54177269E+00
  39   39   39     Se   34  --   1.30232641E+02  3.22727010E+01  2.77608828E+00  5.55406024E+00
  40   40   40     Se   34  --   1.27486849E+02  3.18683650E+01  2.69735272E+00  5.53028645E+00
  41   41   41     Se   34  --   1.30915659E+02  3.23542452E+01  2.73383503E+00  5.53932411E+00
  42   42   42     Se   34  --   1.28978142E+02  3.19234429E+01  2.78264264E+00  5.55192169E+00
  43   43   43     Se   34  --   1.29318002E+02  3.54570274E+01  2.69674175E+00  5.53793881E+00
  44   44   44     Se   34  --   1.28650377E+02  3.24291151E+01  2.80501890E+00  5.54778572E+00
  45   45   45     Se   34  --   1.28062599E+02  3.20381135E+01  2.76249624E+00  5.53666748E+00
  46   46   46     Se   34  --   1.29635363E+02  3.23250220E+01  2.65814179E+00  5.54019444E+00
  47   47   47     Se   34  --   1.27791263E+02  3.19217388E+01  2.65643525E+00  5.53126226E+00
  48   48   48     Se   34  --   1.28736741E+02  3.45447143E+01  2.77600659E+00  5.54815999E+00
  49   49   49     Sr   38  --   2.08338863E+02  3.67971608E+01  4.34345595E+00  9.61667788E+00
  50   50   50     Sr   38  --   2.05719223E+02  3.60321396E+01  4.42509190E+00  9.63482982E+00
  51   51   51     Sr   38  --   2.07163346E+02  3.60651989E+01  4.48022553E+00  9.64436278E+00
  52   52   52     Sr   38  --   2.09370314E+02  3.85346750E+01  4.35828418E+00  9.62011545E+00
  53   53   53     Ba   56  --   2.48956491E+02  5.37578036E+01  4.82274711E+00  9.70281471E+00
  54   54   54     Ba   56  --   2.49898871E+02  5.42662009E+01  4.72958280E+00  9.68446441E+00
  55   55   55     Ba   56  --   2.49719447E+02  5.42260409E+01  4.60050093E+00  9.65741238E+00
  56   56   56     Ba   56  --   2.52954011E+02  5.37227985E+01  4.68881505E+00  9.67505217E+00
  57   57   57     Ba   56  --   2.49026213E+02  5.51341363E+01  4.71824924E+00  9.68337494E+00
  58   58   58     Ba   56  --   2.51726028E+02  5.37983045E+01  4.65458376E+00  9.66643549E+00
  59   59   59     Pb   82  --   2.03853072E+02  7.89325660E+01  2.75222095E+00  1.53794299E+01
  60   60   60     Pb   82  --   2.03264740E+02  7.91218715E+01  2.83700674E+00  1.53966850E+01
------------------------------------------------------------------------------------------------
  Sum                            6.55377664E+03  1.32141860E+03  1.86996196E-10  4.20000002E+02
```

critic2 took 26.3 s, reading the grids included, with 16 threads (Intel(R) Xeon(R) Processor).

| Element | Valence | Mean N | Hirshfeld charge (e) | Bader charge (e) |
| --- | --- | --- | --- | --- |
| Ba | 10 | 9.678 | +0.322 | +1.654 |
| Sr | 10 | 9.629 | +0.371 | +1.687 |
| Pb | 16 | 15.388 | +0.612 | +1.489 |
| Se | 6 | 5.542 | +0.458 | +1.922 |
| O | 6 | 6.282 | -0.282 | -1.186 |

The nominal charges are oxidation states that were assumed with the composition, and not calculated, so they need not be this structure's. Against them the mean Bader charges are Ba +1.65 for +2 (83%), Sr +1.69 for +2 (84%), Pb +1.49 for +2 (74%), Se +1.92 for +4 (48%) and O -1.19 for -2 (59%).

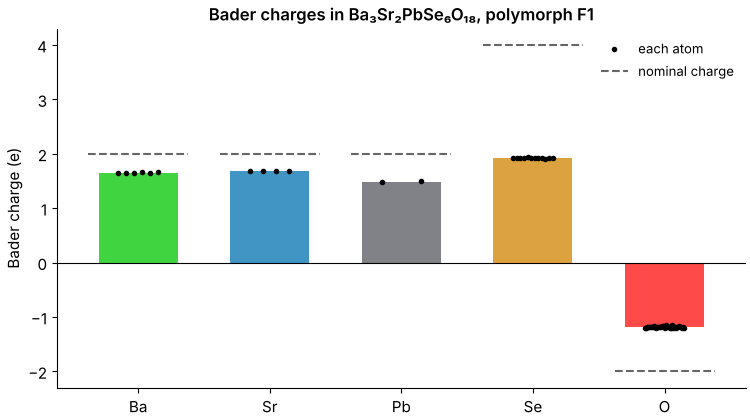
Ordering F1-24 (P1). The Bader charge of each atom (dots) and each element's mean (bars), with the assumed nominal charges (dashed).

Neighbours are pairs with no third atom in the sphere that they span, and within 1.2 times either atom's nearest distance, with each distance scaled by the two covalent radii. A contact with under a fifth of the density of the densest one between the same elements is left out, as is one whose line dips twice. Along each pair's straight line the density of all electrons was interpolated, and its least value found. That lies close to the bond critical point of an unbent bond. It is low where closed shells touch, and higher where electrons are shared. Its place divides the distance into two radii.

| Pair | Distance (Å) | In the cell | Least density (e/Å³) | First radius (Å) | Second radius (Å) |
| --- | --- | --- | --- | --- | --- |
| Se2–O3 | 1.693 | 1 | 1.464 | 0.81 | 0.88 |
| Se11–O4 | 1.694 | 1 | 1.463 | 0.81 | 0.88 |
| Se6–O15 | 1.695 | 1 | 1.459 | 0.81 | 0.88 |
| Se6–O21 | 1.697 | 1 | 1.449 | 0.81 | 0.88 |
| Se10–O27 | 1.697 | 1 | 1.453 | 0.81 | 0.88 |
| Se7–O28 | 1.698 | 1 | 1.449 | 0.82 | 0.88 |
| Se10–O30 | 1.699 | 1 | 1.443 | 0.82 | 0.88 |
| Se2–O6 | 1.700 | 1 | 1.442 | 0.82 | 0.88 |
| Se7–O14 | 1.701 | 1 | 1.440 | 0.82 | 0.88 |
| Se9–O35 | 1.701 | 1 | 1.439 | 0.82 | 0.88 |
| Se9–O31 | 1.702 | 1 | 1.436 | 0.82 | 0.89 |
| Se12–O22 | 1.702 | 1 | 1.439 | 0.82 | 0.89 |
| Se4–O8 | 1.703 | 1 | 1.434 | 0.82 | 0.89 |
| Se12–O32 | 1.703 | 1 | 1.432 | 0.82 | 0.89 |
| Se1–O11 | 1.704 | 1 | 1.429 | 0.82 | 0.89 |
| Se1–O7 | 1.704 | 1 | 1.431 | 0.82 | 0.89 |
| Se3–O5 | 1.704 | 1 | 1.429 | 0.82 | 0.89 |
| Se4–O1 | 1.704 | 1 | 1.431 | 0.82 | 0.89 |
| Se5–O23 | 1.704 | 1 | 1.430 | 0.82 | 0.89 |
| Se11–O26 | 1.704 | 1 | 1.430 | 0.82 | 0.89 |
| Se3–O16 | 1.705 | 1 | 1.430 | 0.82 | 0.89 |
| Se5–O19 | 1.705 | 1 | 1.427 | 0.82 | 0.89 |
| Se8–O13 | 1.705 | 1 | 1.427 | 0.82 | 0.89 |
| Se11–O29 | 1.705 | 1 | 1.425 | 0.82 | 0.89 |
| Se10–O33 | 1.706 | 1 | 1.425 | 0.82 | 0.89 |
| Se8–O10 | 1.707 | 1 | 1.423 | 0.82 | 0.89 |
| Se3–O2 | 1.708 | 1 | 1.414 | 0.82 | 0.89 |
| Se9–O36 | 1.708 | 1 | 1.420 | 0.82 | 0.89 |
| Se7–O17 | 1.709 | 1 | 1.415 | 0.82 | 0.89 |
| Se5–O24 | 1.710 | 1 | 1.413 | 0.82 | 0.89 |
| Se12–O25 | 1.710 | 1 | 1.414 | 0.82 | 0.89 |
| Se4–O34 | 1.711 | 1 | 1.410 | 0.82 | 0.89 |
| Se8–O20 | 1.711 | 1 | 1.407 | 0.82 | 0.89 |
| Se1–O12 | 1.713 | 1 | 1.407 | 0.82 | 0.89 |
| Se2–O9 | 1.718 | 1 | 1.387 | 0.82 | 0.89 |
| Se6–O18 | 1.723 | 1 | 1.374 | 0.83 | 0.90 |
| Pb2–O20 | 2.494 | 1 | 0.293 | 1.32 | 1.17 |
| Pb2–O25 | 2.513 | 1 | 0.283 | 1.33 | 1.18 |
| Pb1–O18 | 2.533 | 1 | 0.272 | 1.34 | 1.19 |
| Pb1–O9 | 2.567 | 1 | 0.253 | 1.36 | 1.21 |
| Pb1–O17 | 2.647 | 1 | 0.218 | 1.40 | 1.24 |
| Pb2–O16 | 2.665 | 1 | 0.212 | 1.41 | 1.25 |
| Pb2–O31 | 2.667 | 1 | 0.209 | 1.41 | 1.25 |
| Pb2–O35 | 2.712 | 1 | 0.191 | 1.44 | 1.27 |
| Pb1–O14 | 2.740 | 1 | 0.180 | 1.45 | 1.29 |
| Pb1–O12 | 2.769 | 1 | 0.174 | 1.47 | 1.30 |
| Pb2–O21 | 2.839 | 1 | 0.149 | 1.53 | 1.31 |
| Pb2–O30 | 2.841 | 1 | 0.149 | 1.51 | 1.34 |
| Pb1–O25 | 2.908 | 1 | 0.130 | 1.54 | 1.37 |
| Pb1–O20 | 2.937 | 1 | 0.123 | 1.56 | 1.38 |
| Pb1–O10 | 3.026 | 1 | 0.104 | 1.60 | 1.42 |
| Ba1–O31 | 2.718 | 1 | 0.202 | 1.47 | 1.25 |
| Ba2–O2 | 2.722 | 1 | 0.200 | 1.47 | 1.25 |
| Ba1–O23 | 2.727 | 1 | 0.200 | 1.47 | 1.25 |
| Ba3–O33 | 2.731 | 1 | 0.197 | 1.47 | 1.26 |
| Ba6–O30 | 2.739 | 1 | 0.193 | 1.48 | 1.26 |
| Ba4–O29 | 2.751 | 1 | 0.189 | 1.49 | 1.27 |
| Ba1–O27 | 2.764 | 1 | 0.186 | 1.49 | 1.27 |
| Ba4–O14 | 2.766 | 1 | 0.183 | 1.49 | 1.27 |
| Ba1–O2 | 2.767 | 1 | 0.185 | 1.49 | 1.27 |
| Ba3–O2 | 2.767 | 1 | 0.185 | 1.49 | 1.27 |
| Ba5–O30 | 2.769 | 1 | 0.184 | 1.50 | 1.27 |
| Ba5–O5 | 2.772 | 1 | 0.182 | 1.50 | 1.28 |
| Ba2–O17 | 2.773 | 1 | 0.179 | 1.50 | 1.28 |
| Ba1–O17 | 2.778 | 1 | 0.180 | 1.50 | 1.28 |
| Ba4–O23 | 2.779 | 1 | 0.180 | 1.50 | 1.28 |
| Ba4–O21 | 2.780 | 1 | 0.180 | 1.50 | 1.28 |
| Ba6–O29 | 2.786 | 1 | 0.178 | 1.50 | 1.28 |
| Ba6–O24 | 2.789 | 1 | 0.177 | 1.51 | 1.28 |
| Ba1–O20 | 2.791 | 1 | 0.175 | 1.51 | 1.28 |
| Ba3–O36 | 2.793 | 1 | 0.176 | 1.51 | 1.28 |
| Ba4–O31 | 2.795 | 1 | 0.173 | 1.51 | 1.29 |
| Ba2–O11 | 2.796 | 1 | 0.173 | 1.51 | 1.29 |
| Ba6–O21 | 2.798 | 1 | 0.170 | 1.51 | 1.29 |
| Ba5–O33 | 2.799 | 1 | 0.173 | 1.51 | 1.29 |
| Ba5–O10 | 2.799 | 1 | 0.175 | 1.51 | 1.29 |
| Ba5–O26 | 2.802 | 1 | 0.170 | 1.51 | 1.29 |
| Ba2–O19 | 2.803 | 1 | 0.172 | 1.51 | 1.29 |
| Ba2–O6 | 2.810 | 1 | 0.168 | 1.52 | 1.29 |
| Ba1–O13 | 2.812 | 1 | 0.168 | 1.52 | 1.29 |
| Ba2–O9 | 2.813 | 1 | 0.167 | 1.52 | 1.29 |
| Ba5–O7 | 2.817 | 1 | 0.166 | 1.52 | 1.30 |
| Ba3–O13 | 2.818 | 1 | 0.166 | 1.52 | 1.30 |
| Ba4–O34 | 2.818 | 1 | 0.167 | 1.52 | 1.30 |
| Ba4–O18 | 2.818 | 1 | 0.166 | 1.52 | 1.30 |
| Ba6–O32 | 2.818 | 1 | 0.166 | 1.52 | 1.30 |
| Ba6–O26 | 2.818 | 1 | 0.166 | 1.52 | 1.30 |
| Ba3–O8 | 2.820 | 1 | 0.165 | 1.52 | 1.30 |
| Ba2–O22 | 2.823 | 1 | 0.164 | 1.52 | 1.30 |
| Ba3–O5 | 2.826 | 1 | 0.163 | 1.53 | 1.30 |
| Ba3–O6 | 2.830 | 1 | 0.160 | 1.53 | 1.30 |
| Ba5–O35 | 2.843 | 1 | 0.157 | 1.54 | 1.31 |
| Ba6–O1 | 2.844 | 1 | 0.157 | 1.54 | 1.31 |
| Ba5–O36 | 2.959 | 1 | 0.124 | 1.60 | 1.36 |
| Ba2–O24 | 2.968 | 1 | 0.122 | 1.60 | 1.37 |
| Ba5–O12 | 2.989 | 1 | 0.117 | 1.61 | 1.37 |
| Ba6–O22 | 2.993 | 1 | 0.116 | 1.62 | 1.38 |
| Ba3–O10 | 2.997 | 1 | 0.115 | 1.62 | 1.38 |
| Ba1–O16 | 3.010 | 1 | 0.112 | 1.63 | 1.38 |
| Ba6–O34 | 3.013 | 1 | 0.111 | 1.63 | 1.39 |
| Ba3–O34 | 3.021 | 1 | 0.109 | 1.63 | 1.39 |
| Ba2–O12 | 3.031 | 1 | 0.107 | 1.64 | 1.39 |
| Ba1–O28 | 3.055 | 1 | 0.102 | 1.65 | 1.41 |
| Ba4–O36 | 3.061 | 1 | 0.101 | 1.65 | 1.41 |
| Ba4–O24 | 3.071 | 1 | 0.099 | 1.66 | 1.41 |
| Sr4–O19 | 2.576 | 1 | 0.199 | 1.34 | 1.24 |
| Sr2–O13 | 2.585 | 1 | 0.194 | 1.34 | 1.24 |
| Sr3–O35 | 2.587 | 1 | 0.193 | 1.35 | 1.24 |
| Sr1–O32 | 2.590 | 1 | 0.193 | 1.35 | 1.24 |
| Sr3–O7 | 2.592 | 1 | 0.192 | 1.35 | 1.24 |
| Sr4–O11 | 2.596 | 1 | 0.191 | 1.35 | 1.25 |
| Sr1–O1 | 2.605 | 1 | 0.186 | 1.35 | 1.25 |
| Sr2–O8 | 2.610 | 1 | 0.184 | 1.36 | 1.25 |
| Sr2–O4 | 2.635 | 1 | 0.177 | 1.37 | 1.26 |
| Sr3–O3 | 2.639 | 1 | 0.175 | 1.37 | 1.27 |
| Sr4–O26 | 2.650 | 1 | 0.171 | 1.38 | 1.27 |
| Sr4–O15 | 2.659 | 1 | 0.168 | 1.38 | 1.28 |
| Sr1–O7 | 2.660 | 1 | 0.168 | 1.38 | 1.28 |
| Sr4–O5 | 2.662 | 1 | 0.166 | 1.38 | 1.28 |
| Sr3–O29 | 2.668 | 1 | 0.165 | 1.39 | 1.28 |
| Sr3–O32 | 2.671 | 1 | 0.164 | 1.39 | 1.28 |
| Sr2–O23 | 2.672 | 1 | 0.163 | 1.39 | 1.28 |
| Sr4–O1 | 2.681 | 1 | 0.161 | 1.39 | 1.29 |
| Sr3–O14 | 2.682 | 1 | 0.158 | 1.39 | 1.29 |
| Sr1–O28 | 2.683 | 1 | 0.158 | 1.40 | 1.29 |
| Sr1–O33 | 2.684 | 1 | 0.159 | 1.40 | 1.29 |
| Sr3–O25 | 2.687 | 1 | 0.158 | 1.40 | 1.29 |
| Sr1–O11 | 2.688 | 1 | 0.158 | 1.40 | 1.29 |
| Sr4–O8 | 2.691 | 1 | 0.157 | 1.40 | 1.29 |
| Sr1–O6 | 2.701 | 1 | 0.151 | 1.40 | 1.30 |
| Sr2–O9 | 2.704 | 1 | 0.152 | 1.41 | 1.30 |
| Sr2–O18 | 2.718 | 1 | 0.147 | 1.41 | 1.30 |
| Sr2–O19 | 2.738 | 1 | 0.141 | 1.42 | 1.31 |
| Sr1–O27 | 2.888 | 1 | 0.102 | 1.47 | 1.42 |
| Sr2–O15 | 2.923 | 1 | 0.093 | 1.49 | 1.43 |
| Sr2–O3 | 2.962 | 1 | 0.086 | 1.51 | 1.45 |
| Sr3–O4 | 2.963 | 1 | 0.086 | 1.51 | 1.45 |
| Ba2–Se6 | 3.521 | 1 | 0.083 | 1.73 | 1.80 |
| Ba5–Se2 | 3.546 | 1 | 0.079 | 1.74 | 1.81 |
| Ba3–Se11 | 3.575 | 1 | 0.074 | 1.75 | 1.82 |
| Ba1–Se12 | 3.595 | 1 | 0.071 | 1.76 | 1.83 |
| Ba6–Se7 | 3.597 | 1 | 0.071 | 1.76 | 1.83 |
| Ba4–Se10 | 3.639 | 1 | 0.066 | 1.78 | 1.86 |
| Pb1–Se3 | 3.673 | 1 | 0.062 | 1.80 | 1.87 |
| Pb2–Se5 | 3.733 | 1 | 0.055 | 1.83 | 1.90 |
| Sr2–Se1 | 3.573 | 1 | 0.050 | 1.64 | 1.93 |
| Sr3–Se4 | 3.587 | 1 | 0.050 | 1.65 | 1.94 |
| Sr4–Se8 | 3.612 | 1 | 0.047 | 1.66 | 1.95 |
| Sr1–Se9 | 3.618 | 1 | 0.046 | 1.66 | 1.95 |

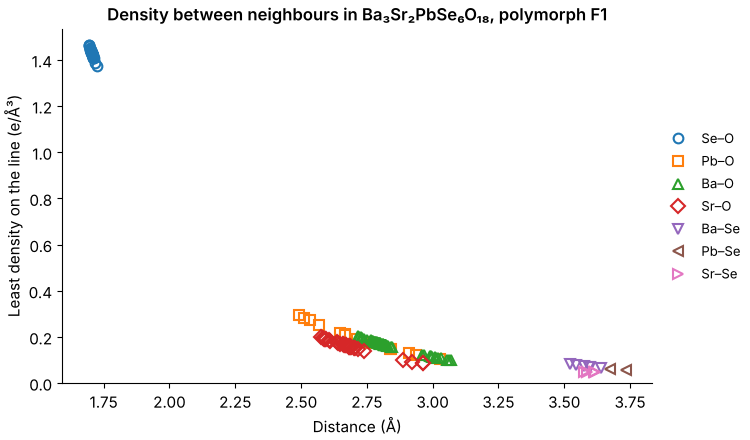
Ordering F1-24 (P1). The least electron density on the straight line between each pair of neighbours, against their distance.

This is the density in e/Å³ along the densest contact of each pair of elements, against the share of the way from the first atom to the second.

| Share | Se–O, 1.69 Å | Pb–O, 2.49 Å | Ba–O, 2.72 Å | Sr–O, 2.58 Å | Ba–Se, 3.52 Å | Pb–Se, 3.67 Å | Sr–Se, 3.57 Å |
| --- | --- | --- | --- | --- | --- | --- | --- |
| 0.15 | 77.5 | 31.8 | 25.3 | 14.5 | 8.04 | 10.1 | 4.15 |
| 0.20 | 33.4 | 14 | 6.99 | 4.6 | 2.49 | 3.12 | 2.09 |
| 0.25 | 12.8 | 6.39 | 2.77 | 2.72 | 1.3 | 1.09 | 0.953 |
| 0.30 | 5.15 | 2.87 | 1.61 | 1.64 | 0.678 | 0.454 | 0.39 |
| 0.35 | 2.57 | 1.36 | 0.993 | 0.911 | 0.33 | 0.212 | 0.157 |
| 0.40 | 1.74 | 0.713 | 0.591 | 0.494 | 0.162 | 0.11 | 0.073 |
| 0.45 | 1.49 | 0.425 | 0.352 | 0.284 | 0.0951 | 0.0701 | 0.0508 |
| 0.50 | 1.48 | 0.31 | 0.232 | 0.205 | 0.0838 | 0.0632 | 0.0588 |
| 0.55 | 1.62 | 0.3 | 0.203 | 0.213 | 0.111 | 0.0838 | 0.0915 |
| 0.60 | 1.9 | 0.381 | 0.252 | 0.299 | 0.182 | 0.139 | 0.159 |
| 0.65 | 2.35 | 0.577 | 0.397 | 0.486 | 0.315 | 0.252 | 0.287 |
| 0.70 | 3.02 | 0.976 | 0.706 | 0.861 | 0.547 | 0.458 | 0.511 |
| 0.75 | 3.95 | 1.73 | 1.34 | 1.58 | 0.92 | 0.809 | 0.878 |
| 0.80 | 5.08 | 3.05 | 2.54 | 2.88 | 1.57 | 1.4 | 1.51 |
| 0.85 | 6.9 | 5.12 | 4.62 | 4.98 | 4.37 | 3.61 | 4.09 |

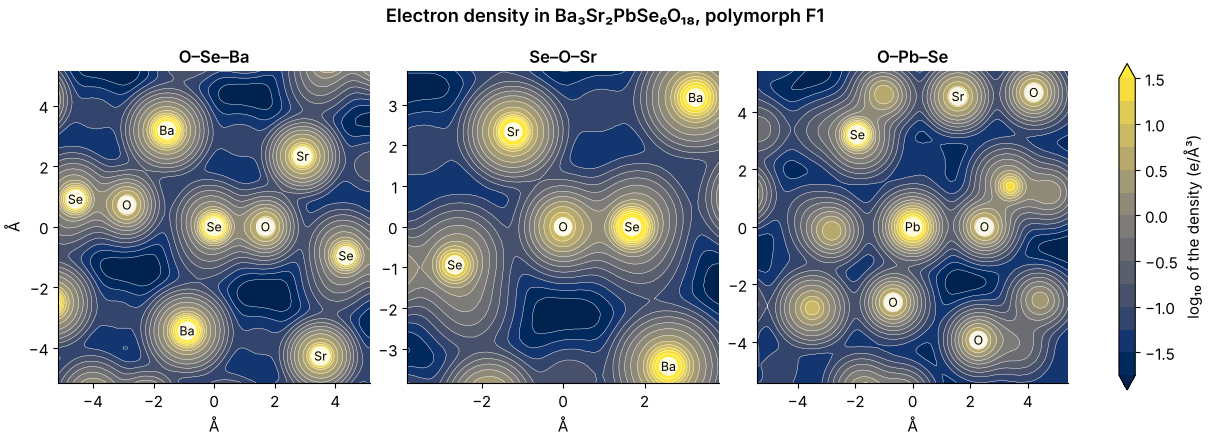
Ordering F1-24 (P1). The density of all electrons in planes through O–Se–Ba, Se–O–Sr and O–Pb–Se, with contours a quarter of a decade apart. Atoms within 0.35 Å of a plane are labelled.

The electron localisation function, ELF, is near 1 where electrons pair, 0.5 in a uniform gas, and near 0 between closed shells. It was found from the smooth valence orbitals on a grid of 54×64×70 points, so it is only qualitative near a nucleus, and means nothing inside the cores. These are its values along the same lines.

| Share | Se–O | Pb–O | Ba–O | Sr–O | Ba–Se | Pb–Se | Sr–Se |
| --- | --- | --- | --- | --- | --- | --- | --- |
| 0.25 | 0.61 | 0.15 | 0.89 | 0.89 | 0.91 | 0.43 | 0.86 |
| 0.30 | 0.67 | 0.24 | 0.90 | 0.88 | 0.86 | 0.46 | 0.69 |
| 0.35 | 0.72 | 0.35 | 0.88 | 0.81 | 0.70 | 0.37 | 0.29 |
| 0.40 | 0.74 | 0.36 | 0.76 | 0.54 | 0.29 | 0.21 | 0.04 |
| 0.45 | 0.76 | 0.24 | 0.44 | 0.19 | 0.06 | 0.07 | 0.02 |
| 0.50 | 0.76 | 0.14 | 0.14 | 0.06 | 0.06 | 0.06 | 0.08 |
| 0.55 | 0.77 | 0.17 | 0.08 | 0.11 | 0.32 | 0.23 | 0.45 |
| 0.60 | 0.78 | 0.37 | 0.22 | 0.38 | 0.82 | 0.71 | 0.85 |
| 0.65 | 0.78 | 0.65 | 0.56 | 0.70 | 0.95 | 0.94 | 0.95 |
| 0.70 | 0.74 | 0.81 | 0.80 | 0.84 | 0.98 | 0.98 | 0.98 |
| 0.75 | 0.67 | 0.86 | 0.87 | 0.87 | 0.98 | 0.98 | 0.98 |

| Pair | Mean ELF where the density is least |
| --- | --- |
| Se–O | 0.76 |
| Pb–O | 0.10 |
| Ba–O | 0.07 |
| Sr–O | 0.05 |
| Ba–Se | 0.05 |
| Pb–Se | 0.05 |
| Sr–Se | 0.02 |

Its maxima above 0.6 that lie over 0.45 Å from every nucleus mark bonding pairs, lone pairs, or the closed outer shell of an anion or a cation. One this close to a heavy atom can lie inside its core. In a void with almost no density the function is unreliable. Those over 0.5 Å beyond the nearest atom's covalent radius aren't listed. This is the highest beside each site.

| Nearest site | ELF | Fractional position | Distance (Å) | Next nearest | Its distance (Å) |
| --- | --- | --- | --- | --- | --- |
| Se8 | 0.98 | 0.907 0.109 0.043 | 0.83 | O13 | 2.20 |
| Se5 | 0.98 | 0.259 0.219 0.786 | 0.88 | O24 | 2.23 |
| Se9 | 0.98 | 0.593 0.891 0.457 | 0.82 | O31 | 2.18 |
| Se2 | 0.98 | 0.741 0.781 0.214 | 0.90 | O6 | 2.21 |
| Se3 | 0.98 | 0.093 0.891 0.957 | 0.82 | O2 | 2.17 |
| Se6 | 0.98 | 0.074 0.453 0.886 | 0.91 | O15 | 2.24 |
| Se11 | 0.98 | 0.759 0.219 0.286 | 0.90 | O26 | 2.21 |
| Se1 | 0.98 | 0.926 0.547 0.114 | 0.90 | O11 | 2.22 |
| Se4 | 0.98 | 0.574 0.453 0.386 | 0.92 | O34 | 2.23 |
| Se10 | 0.98 | 0.407 0.109 0.543 | 0.93 | O30 | 2.24 |
| Se7 | 0.98 | 0.426 0.547 0.614 | 0.93 | O28 | 2.25 |
| Se12 | 0.98 | 0.222 0.781 0.714 | 0.83 | O25 | 2.15 |
| Ba3 | 0.91 | 0.481 0.062 0.143 | 0.82 | O13 | 2.24 |
| Ba4 | 0.91 | 0.685 0.266 0.686 | 0.85 | O23 | 2.17 |
| Ba6 | 0.91 | 0.148 0.406 0.486 | 0.83 | O1 | 2.26 |
| Ba1 | 0.91 | 0.537 0.953 0.857 | 0.83 | O13 | 2.25 |
| Ba2 | 0.91 | 0.352 0.594 0.014 | 0.83 | O11 | 2.25 |
| Ba5 | 0.91 | 0.037 0.922 0.329 | 0.80 | O7 | 2.22 |
| Sr4 | 0.89 | 0.222 0.359 0.129 | 0.69 | O11 | 2.08 |
| Sr1 | 0.89 | 0.296 0.734 0.329 | 0.73 | O33 | 2.20 |
| Sr3 | 0.89 | 0.870 0.625 0.514 | 0.71 | O25 | 2.16 |
| Sr2 | 0.89 | 0.593 0.328 0.043 | 0.70 | O8 | 2.09 |
| O17 | 0.88 | 0.481 0.688 0.829 | 0.62 | Se7 | 2.02 |
| O32 | 0.88 | 0.185 0.656 0.500 | 0.63 | Sr1 | 1.98 |
| O28 | 0.88 | 0.593 0.766 0.586 | 0.59 | Se7 | 1.98 |
| O19 | 0.88 | 0.315 0.344 0.000 | 0.59 | Se5 | 1.98 |
| O27 | 0.88 | 0.333 0.938 0.629 | 0.59 | Se10 | 1.96 |
| O31 | 0.88 | 0.648 0.016 0.657 | 0.57 | Se9 | 1.94 |
| O14 | 0.88 | 0.685 0.500 0.629 | 0.60 | Se7 | 2.03 |
| O22 | 0.88 | 0.056 0.562 0.729 | 0.59 | Se12 | 1.99 |
| O15 | 0.88 | 0.889 0.250 0.929 | 0.61 | Se6 | 1.99 |
| O8 | 0.88 | 0.519 0.328 0.171 | 0.59 | Se4 | 1.91 |
| O35 | 0.88 | 0.833 0.812 0.457 | 0.63 | Sr3 | 1.98 |
| O7 | 0.88 | 0.963 0.688 0.329 | 0.64 | Se1 | 1.98 |
| O3 | 0.88 | 0.685 0.609 0.300 | 0.56 | Se2 | 1.97 |
| O18 | 0.88 | 0.796 0.453 0.914 | 0.60 | Se6 | 1.93 |
| O6 | 0.88 | 0.500 0.828 0.214 | 0.58 | Se2 | 1.93 |
| O36 | 0.88 | 0.778 0.094 0.429 | 0.59 | Se9 | 1.98 |
| O4 | 0.88 | 0.815 0.391 0.186 | 0.65 | Sr2 | 1.99 |
| O1 | 0.88 | 0.333 0.516 0.371 | 0.63 | Se4 | 1.99 |
| O21 | 0.88 | 0.037 0.297 0.686 | 0.64 | Se6 | 1.99 |
| O33 | 0.88 | 0.352 0.969 0.329 | 0.61 | Se10 | 2.04 |
| O24 | 0.88 | 0.333 0.391 0.700 | 0.60 | Se5 | 2.02 |
| O26 | 0.88 | 0.000 0.172 0.271 | 0.58 | Se11 | 1.94 |
| O5 | 0.88 | 0.148 0.031 0.157 | 0.57 | Se3 | 1.95 |
| O25 | 0.88 | 0.944 0.750 0.629 | 0.62 | Se12 | 1.93 |
| O34 | 0.88 | 0.389 0.234 0.400 | 0.60 | Se4 | 2.03 |
| O29 | 0.88 | 0.796 0.375 0.486 | 0.61 | Se11 | 2.00 |
| O20 | 0.88 | 0.741 0.938 0.843 | 0.63 | Se8 | 1.99 |
| O9 | 0.88 | 0.685 0.578 0.029 | 0.59 | Se2 | 1.97 |
| O10 | 0.88 | 0.833 0.938 0.114 | 0.56 | Se8 | 1.92 |
| O13 | 0.88 | 0.667 0.172 0.000 | 0.63 | Se8 | 2.01 |
| O11 | 0.88 | 0.167 0.500 0.157 | 0.58 | Se1 | 1.94 |
| O30 | 0.88 | 0.167 0.172 0.543 | 0.64 | Se10 | 1.99 |
| O2 | 0.88 | 0.333 0.828 0.957 | 0.59 | Se3 | 2.02 |
| O16 | 0.88 | 0.278 0.078 0.900 | 0.62 | Se3 | 2.00 |
| O12 | 0.88 | 0.111 0.750 0.086 | 0.59 | Se1 | 1.97 |
| O23 | 0.88 | 0.519 0.172 0.829 | 0.61 | Se5 | 2.04 |

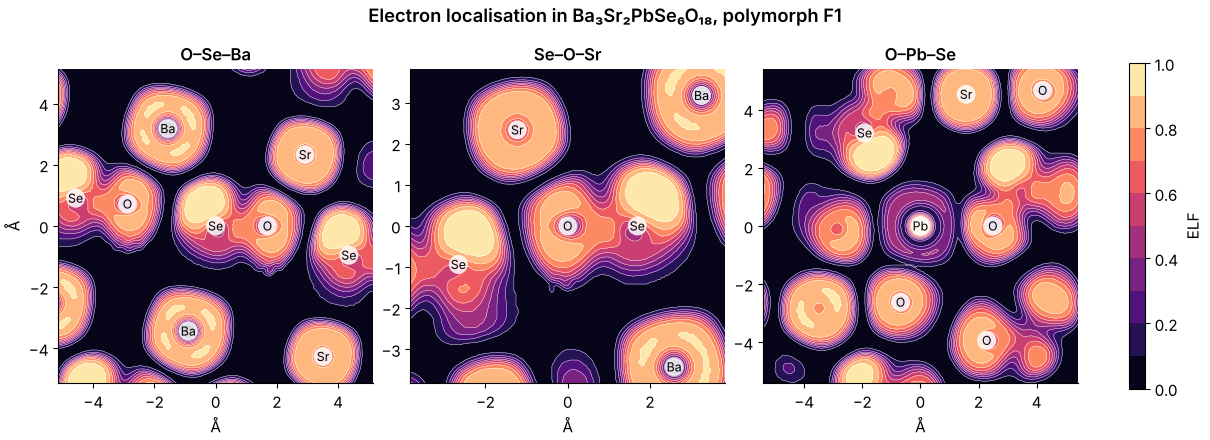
Ordering F1-24 (P1). The electron localisation function of the valence electrons in planes through O–Se–Ba, Se–O–Sr and O–Pb–Se. Atoms within 0.35 Å of a plane are labelled, and values inside their cores mean nothing. Any specks or ragged edges where the density is low are numerical noise.

VASP averages an electron's electrostatic energy in the smooth density over a small sphere round each nucleus. Between atoms of one element, a lower energy tends to bind the core electrons more tightly. It isn't a core level, which also feels exchange and correlation, and the true shape of the atom's own shells inside its sphere. So calculated core levels can split by more or less. These are VASP's values in eV, with the atoms in order of atomic number.

```
 average (electrostatic) potential at core
       1-119.9477       2-119.9969       3-119.9216       4-119.8812       5-119.9633
       6-120.0029       7-119.9244       8-119.9376       9-120.1363      10-119.9039
      11-119.9345      12-119.8963      13-119.9406      14-120.0887      15-119.8907
      16-119.9498      17-120.1346      18-120.0976      19-119.9297      20-120.0801
      21-119.9734      22-119.9338      23-119.9280      24-119.8617      25-120.1166
      26-119.9703      27-119.9140      28-119.9690      29-119.9678      30-119.9798
      31-120.0684      32-119.9771      33-119.9576      34-119.8777      35-120.0555
      36-119.9424      37 -61.0297      38 -61.1365      39 -61.0867      40 -61.0583
      41 -61.0236      42 -61.0921      43 -61.1721      44 -61.0732      45 -61.1262
      46 -61.1049      47 -61.0861      48 -61.1156      49 -60.4555      50 -60.3951
      51 -60.3934      52 -60.4271      53 -87.0514      54 -87.1596      55 -87.2096
      56 -87.2308      57 -87.1760      58 -87.1998      59 -57.0823      60 -56.8812
```

| Site | Energy at the core (eV) | Below the element's mean (eV) | Madelung potential of the Bader charges (V) | Of the nominal charges (V) |
| --- | --- | --- | --- | --- |
| Ba1 | -87.051 | -0.12 | -14.75 | -19.55 |
| Ba2 | -87.160 | -0.01 | -14.55 | -19.33 |
| Ba3 | -87.210 | +0.04 | -14.42 | -19.16 |
| Ba4 | -87.231 | +0.06 | -14.49 | -19.25 |
| Ba5 | -87.176 | 0.00 | -14.38 | -18.96 |
| Ba6 | -87.200 | +0.03 | -14.52 | -19.36 |
| Sr1 | -60.456 | +0.04 | -16.08 | -21.61 |
| Sr2 | -60.395 | -0.02 | -16.22 | -21.74 |
| Sr3 | -60.393 | -0.02 | -16.21 | -21.76 |
| Sr4 | -60.427 | +0.01 | -16.08 | -21.51 |
| Pb1 | -57.082 | +0.10 | -14.35 | -20.38 |
| Pb2 | -56.881 | -0.10 | -14.69 | -20.91 |
| Se1 | -61.030 | -0.06 | -21.73 | -41.33 |
| Se2 | -61.136 | +0.04 | -21.44 | -40.97 |
| Se3 | -61.087 | -0.01 | -21.30 | -40.30 |
| Se4 | -61.058 | -0.03 | -21.64 | -41.29 |
| Se5 | -61.024 | -0.07 | -21.69 | -41.00 |
| Se6 | -61.092 | 0.00 | -21.44 | -40.94 |
| Se7 | -61.172 | +0.08 | -21.42 | -41.00 |
| Se8 | -61.073 | -0.02 | -21.54 | -40.91 |
| Se9 | -61.126 | +0.03 | -21.55 | -41.00 |
| Se10 | -61.105 | +0.01 | -21.15 | -40.52 |
| Se11 | -61.086 | -0.01 | -21.45 | -40.99 |
| Se12 | -61.116 | +0.02 | -21.57 | -41.21 |
| O1 | -119.948 | -0.03 | +12.67 | +21.54 |
| O2 | -119.997 | +0.02 | +13.16 | +22.70 |
| O3 | -119.922 | -0.05 | +13.79 | +25.21 |
| O4 | -119.881 | -0.09 | +13.79 | +25.14 |
| O5 | -119.963 | -0.01 | +12.95 | +22.51 |
| O6 | -120.003 | +0.03 | +12.76 | +22.17 |
| O7 | -119.924 | -0.05 | +12.58 | +21.48 |
| O8 | -119.938 | -0.04 | +12.59 | +21.52 |
| O9 | -120.136 | +0.16 | +12.41 | +21.86 |
| O10 | -119.904 | -0.07 | +13.87 | +25.53 |
| O11 | -119.934 | -0.04 | +12.69 | +21.55 |
| O12 | -119.896 | -0.08 | +13.87 | +25.69 |
| O13 | -119.941 | -0.03 | +12.72 | +21.96 |
| O14 | -120.089 | +0.12 | +12.40 | +21.90 |
| O15 | -119.891 | -0.08 | +13.69 | +25.42 |
| O16 | -119.950 | -0.02 | +13.85 | +26.03 |
| O17 | -120.135 | +0.16 | +12.45 | +22.02 |
| O18 | -120.098 | +0.12 | +12.41 | +21.84 |
| O19 | -119.930 | -0.04 | +12.73 | +21.72 |
| O20 | -120.080 | +0.11 | +12.04 | +22.02 |
| O21 | -119.973 | 0.00 | +12.39 | +22.26 |
| O22 | -119.934 | -0.04 | +13.78 | +25.42 |
| O23 | -119.928 | -0.05 | +12.76 | +21.85 |
| O24 | -119.862 | -0.11 | +14.14 | +25.52 |
| O25 | -120.117 | +0.14 | +11.89 | +21.49 |
| O26 | -119.970 | 0.00 | +12.90 | +22.28 |
| O27 | -119.914 | -0.06 | +13.90 | +25.68 |
| O28 | -119.969 | 0.00 | +13.89 | +25.42 |
| O29 | -119.968 | -0.01 | +12.86 | +22.10 |
| O30 | -119.980 | +0.01 | +12.65 | +22.54 |
| O31 | -120.068 | +0.09 | +12.47 | +22.06 |
| O32 | -119.977 | 0.00 | +12.59 | +21.43 |
| O33 | -119.958 | -0.02 | +12.91 | +22.32 |
| O34 | -119.878 | -0.10 | +14.16 | +25.54 |
| O35 | -120.055 | +0.08 | +12.42 | +21.87 |
| O36 | -119.942 | -0.03 | +14.22 | +25.69 |

The Madelung potentials are Ewald sums over point charges at the other nuclei. A higher one binds electrons more tightly, but it leaves out the atom's own charge and the shapes of its neighbours, so it need not follow small shifts. Their energy, E = ½ Σ qV, is -11.24 eV per atom with the Bader charges and -34.33 with the nominal ones.

### Ordering F1-209 (P1)

The cell has 60 atoms, and these vectors in Å, which fix the axes x, y and z and all fractional coordinates: a₁ = (8.6875, -0.0100, -0.0073); a₂ = (-1.4964, 10.5957, -0.0137); a₃ = (-0.4787, -3.3537, 10.5611). The density is that of r²SCAN+rVV10 in VASP at 600 eV, on a 2×2×2 mesh of k-points, and is tabulated on a grid of 128×160×160 points.

```
       N       E                     dE             d eps       ncg     rms          rms(c)
DAV:   1    -0.848169984825E+03   -0.84817E+03   -0.10798E+01  6256   0.161E+01    0.156E+01
DAV:   2    -0.848181425214E+03   -0.11440E-01   -0.97867E-01  7104   0.405E+00    0.899E+00
DAV:   3    -0.848184552299E+03   -0.31271E-02   -0.44089E-01  7424   0.272E+00    0.156E+00
DAV:   4    -0.848163303582E+03    0.21249E-01   -0.89390E-02  7376   0.133E+00    0.664E-01
DAV:   5    -0.848162518247E+03    0.78534E-03   -0.44800E-02  7952   0.784E-01    0.230E-01
DAV:   6    -0.848162244317E+03    0.27393E-03   -0.29583E-03  7440   0.319E-01    0.152E-01
DAV:   7    -0.848162371157E+03   -0.12684E-03   -0.16992E-03  7736   0.153E-01    0.925E-02
DAV:   8    -0.848162316166E+03    0.54991E-04   -0.20424E-04  5760   0.101E-01    0.222E-02
DAV:   9    -0.848162327753E+03   -0.11587E-04   -0.11478E-04  5144   0.358E-02
   1 F= -.84816233E+03 E0= -.84816233E+03  d E =-.112098E-65
```

This is critic2's table, with the atoms in order of atomic number. Volumes are in bohr³, each of 0.14818 Å³. The last column has the valence electrons in each basin, and the columns cp, ncp and mult, which label the sites, aren't used. Nor are Pop and Lap, the sums of the whole density and its Laplacian, which the cusps spoil.

```
* Integrated atomic properties
# Integrable properties 1 to 4
# Id   cp   ncp   Name  Z   mult     Volume            Pop             Lap          electrons
  1    1    1      O    8   --   9.85659345E+01  9.19794250E+00  6.23708404E-01  7.16013147E+00
  2    2    2      O    8   --   1.01432883E+02  9.17249178E+00  1.63684717E+00  7.19671191E+00
  3    3    3      O    8   --   1.07233142E+02  9.36613666E+00  6.94685646E-01  7.18743833E+00
  4    4    4      O    8   --   1.08817755E+02  9.33727422E+00  1.28794485E+00  7.19114308E+00
  5    5    5      O    8   --   1.01269219E+02  9.18039925E+00  2.97479704E+00  7.19211625E+00
  6    6    6      O    8   --   1.03081265E+02  9.16054381E+00 -1.47970294E+00  7.17458026E+00
  7    7    7      O    8   --   9.95546007E+01  9.22799462E+00 -1.94263234E+00  7.17110107E+00
  8    8    8      O    8   --   1.01869523E+02  9.19545466E+00 -3.39487183E+00  7.19224573E+00
  9    9    9      O    8   --   1.02090983E+02  9.23419149E+00  1.04122324E+00  7.19527055E+00
  10   10   10     O    8   --   1.08975617E+02  9.15939531E+00 -2.07122598E-01  7.19764483E+00
  11   11   11     O    8   --   9.90285160E+01  9.15536859E+00  1.94582068E+00  7.17971037E+00
  12   12   12     O    8   --   1.08034258E+02  9.23177434E+00 -4.31120476E-01  7.19444524E+00
  13   13   13     O    8   --   1.02391985E+02  9.18165100E+00  3.07271810E+00  7.19738228E+00
  14   14   14     O    8   --   1.02271103E+02  9.20967168E+00  7.21139083E-01  7.20076273E+00
  15   15   15     O    8   --   1.08234101E+02  9.18010467E+00  1.42478415E+01  7.19011529E+00
  16   16   16     O    8   --   1.07315167E+02  9.18754051E+00  4.50896283E+00  7.19122612E+00
  17   17   17     O    8   --   1.01170325E+02  9.20996493E+00 -5.12365246E+00  7.19285571E+00
  18   18   18     O    8   --   1.03937042E+02  9.19016014E+00 -3.71004334E+00  7.19327624E+00
  19   19   19     O    8   --   1.01775339E+02  9.19743115E+00  3.75861887E-01  7.19730129E+00
  20   20   20     O    8   --   1.00450981E+02  9.20926491E+00 -5.07304176E-01  7.18703721E+00
  21   21   21     O    8   --   9.92789774E+01  9.23079691E+00  5.05999504E-01  7.17225638E+00
  22   22   22     O    8   --   1.07017384E+02  9.15038244E+00  9.63686193E-01  7.18344918E+00
  23   23   23     O    8   --   1.02072567E+02  9.19612727E+00  3.82901838E-01  7.19405588E+00
  24   24   24     O    8   --   1.07612332E+02  9.20154468E+00  3.94262555E-01  7.17612239E+00
  25   25   25     O    8   --   1.01407344E+02  9.16950410E+00  1.39464049E+00  7.19486519E+00
  26   26   26     O    8   --   9.94256137E+01  9.23112275E+00 -6.30685459E-01  7.17673253E+00
  27   27   27     O    8   --   1.06514316E+02  9.15820224E+00  5.19638551E-01  7.18620834E+00
  28   28   28     O    8   --   1.07456073E+02  9.19618496E+00  3.72300700E-01  7.18060566E+00
  29   29   29     O    8   --   1.00705035E+02  9.18792091E+00 -7.57656876E-01  7.17480814E+00
  30   30   30     O    8   --   9.92622991E+01  9.17848896E+00  3.02547145E+00  7.17850430E+00
  31   31   31     O    8   --   1.01205495E+02  9.30332801E+00 -1.24310226E+00  7.19293785E+00
  32   32   32     O    8   --   9.92940969E+01  9.17168049E+00 -2.46981470E+00  7.15489615E+00
  33   33   33     O    8   --   1.03146904E+02  9.18980469E+00 -1.84433514E+00  7.16827206E+00
  34   34   34     O    8   --   1.09368215E+02  9.17005451E+00  4.28952575E-02  7.18877578E+00
  35   35   35     O    8   --   1.02094820E+02  9.27813434E+00  4.20696524E-01  7.19975443E+00
  36   36   36     O    8   --   1.06977811E+02  9.22624591E+00 -3.97356502E-01  7.20035710E+00
  37   37   37     Se   34  --   9.49946206E+01  3.16030431E+01  6.81983640E-01  4.07095517E+00
  38   38   38     Se   34  --   9.47421896E+01  3.28004362E+01  3.13912655E-01  4.08808076E+00
  39   39   39     Se   34  --   9.37323047E+01  3.91572675E+01 -9.23097032E-01  4.07973606E+00
  40   40   40     Se   34  --   9.14922457E+01  3.05195171E+01 -7.70161447E-01  4.07500641E+00
  41   41   41     Se   34  --   9.54561936E+01  3.07959051E+01 -3.16861768E+00  4.08428596E+00
  42   42   42     Se   34  --   9.65223237E+01  5.64052448E+01 -9.77195736E+00  4.08506869E+00
  43   43   43     Se   34  --   9.33883920E+01  3.10486938E+01 -1.97087422E-01  4.06842059E+00
  44   44   44     Se   34  --   9.27710957E+01  3.07160889E+01 -1.25633096E+00  4.07986127E+00
  45   45   45     Se   34  --   9.64995506E+01  3.13045967E+01  4.82105142E-01  4.07220053E+00
  46   46   46     Se   34  --   9.66317075E+01  3.07405288E+01  4.30582529E-01  4.08619483E+00
  47   47   47     Se   34  --   9.29698880E+01  3.53270804E+01  4.49332273E-01  4.07915002E+00
  48   48   48     Se   34  --   9.45803924E+01  3.08286480E+01  2.14325657E-01  4.08080257E+00
  49   49   49     Sr   38  --   1.17238613E+02  3.75948543E+01 -3.68135684E+00  8.31124477E+00
  50   50   50     Sr   38  --   1.15479413E+02  3.48251817E+01 -8.01323628E-01  8.31388472E+00
  51   51   51     Sr   38  --   1.17632411E+02  3.48092222E+01  5.40319769E-01  8.31109974E+00
  52   52   52     Sr   38  --   1.15473868E+02  3.69146608E+01 -9.33855869E-01  8.31291363E+00
  53   53   53     Ba   56  --   1.57252578E+02  5.56733635E+01  3.06498150E+00  8.34637469E+00
  54   54   54     Ba   56  --   1.57802272E+02  5.31865836E+01 -3.84148488E+00  8.34494058E+00
  55   55   55     Ba   56  --   1.58511549E+02  5.22201651E+01  4.16350085E+00  8.34401975E+00
  56   56   56     Ba   56  --   1.57742367E+02  5.32170758E+01  1.35838325E+00  8.34677203E+00
  57   57   57     Ba   56  --   1.56134935E+02  5.15448156E+01  2.36536633E+00  8.34716870E+00
  58   58   58     Ba   56  --   1.56102761E+02  5.25436926E+01 -6.63181369E+00  8.34600482E+00
  59   59   59     Pb   82  --   1.47346458E+02  7.52813179E+01  1.29037525E+00  1.45106469E+01
  60   60   60     Pb   82  --   1.45272799E+02  7.52116969E+01 -3.92724418E-01  1.45100712E+01
------------------------------------------------------------------------------------------------
  Sum                            6.55610995E+03  1.35569396E+03  2.11459739E-11  4.20000002E+02
```

critic2 took 11.4 s, reading the grids included, with 16 threads (AMD EPYC).

The basins hold 420.000 of the cell's 420 valence electrons, and fill 971.51 of its 971.52 Å³. An atom's charge is the valence count that the calculation gives it, less the electrons N in its basin. Its radius is that of a sphere of the basin's volume.

| Site | Atoms | Fractional position | Valence | N | Charge (e) | Volume (Å³) | Radius (Å) |
| --- | --- | --- | --- | --- | --- | --- | --- |
| Ba1 | 1 | 0.502 0.962 0.786 | 10 | 8.346 | +1.654 | 23.30 | 1.77 |
| Ba2 | 1 | 0.333 0.626 0.957 | 10 | 8.345 | +1.655 | 23.38 | 1.77 |
| Ba3 | 1 | 0.497 0.037 0.209 | 10 | 8.344 | +1.656 | 23.49 | 1.78 |
| Ba4 | 1 | 0.829 0.704 0.874 | 10 | 8.347 | +1.653 | 23.37 | 1.77 |
| Ba5 | 1 | 0.996 0.958 0.291 | 10 | 8.347 | +1.653 | 23.14 | 1.77 |
| Ba6 | 1 | 0.169 0.292 0.123 | 10 | 8.346 | +1.654 | 23.13 | 1.77 |
| Sr1 | 1 | 0.657 0.369 0.039 | 10 | 8.311 | +1.689 | 17.37 | 1.61 |
| Sr2 | 1 | 0.833 0.633 0.462 | 10 | 8.314 | +1.686 | 17.11 | 1.60 |
| Sr3 | 1 | 0.673 0.298 0.621 | 10 | 8.311 | +1.689 | 17.43 | 1.61 |
| Sr4 | 1 | 0.995 0.037 0.706 | 10 | 8.313 | +1.687 | 17.11 | 1.60 |
| Pb1 | 1 | 0.318 0.691 0.376 | 16 | 14.511 | +1.489 | 21.83 | 1.73 |
| Pb2 | 1 | 0.151 0.364 0.541 | 16 | 14.510 | +1.490 | 21.53 | 1.73 |
| Se1 | 1 | 0.007 0.609 0.151 | 6 | 4.071 | +1.929 | 14.08 | 1.50 |
| Se2 | 1 | 0.657 0.714 0.189 | 6 | 4.088 | +1.912 | 14.04 | 1.50 |
| Se3 | 1 | 0.173 0.943 0.976 | 6 | 4.080 | +1.920 | 13.89 | 1.49 |
| Se4 | 1 | 0.495 0.391 0.354 | 6 | 4.075 | +1.925 | 13.56 | 1.48 |
| Se5 | 1 | 0.347 0.281 0.811 | 6 | 4.084 | +1.916 | 14.15 | 1.50 |
| Se6 | 1 | 0.985 0.381 0.843 | 6 | 4.085 | +1.915 | 14.30 | 1.51 |
| Se7 | 1 | 0.507 0.609 0.643 | 6 | 4.068 | +1.932 | 13.84 | 1.49 |
| Se8 | 1 | 0.822 0.058 0.016 | 6 | 4.080 | +1.920 | 13.75 | 1.49 |
| Se9 | 1 | 0.678 0.951 0.486 | 6 | 4.072 | +1.928 | 14.30 | 1.51 |
| Se10 | 1 | 0.317 0.056 0.521 | 6 | 4.086 | +1.914 | 14.32 | 1.51 |
| Se11 | 1 | 0.842 0.281 0.313 | 6 | 4.079 | +1.921 | 13.78 | 1.49 |
| Se12 | 1 | 0.149 0.720 0.679 | 6 | 4.081 | +1.919 | 14.02 | 1.50 |
| O1 | 1 | 0.321 0.449 0.360 | 6 | 7.160 | -1.160 | 14.61 | 1.52 |
| O2 | 1 | 0.346 0.886 0.972 | 6 | 7.197 | -1.197 | 15.03 | 1.53 |
| O3 | 1 | 0.632 0.600 0.269 | 6 | 7.187 | -1.187 | 15.89 | 1.56 |
| O4 | 1 | 0.875 0.387 0.224 | 6 | 7.191 | -1.191 | 16.13 | 1.57 |
| O5 | 1 | 0.186 0.041 0.129 | 6 | 7.192 | -1.192 | 15.01 | 1.53 |
| O6 | 1 | 0.484 0.772 0.196 | 6 | 7.175 | -1.175 | 15.28 | 1.54 |
| O7 | 1 | 0.016 0.702 0.306 | 6 | 7.171 | -1.171 | 14.75 | 1.52 |
| O8 | 1 | 0.482 0.296 0.200 | 6 | 7.192 | -1.192 | 15.10 | 1.53 |
| O9 | 1 | 0.642 0.614 0.037 | 6 | 7.195 | -1.195 | 15.13 | 1.53 |
| O10 | 1 | 0.777 0.941 0.090 | 6 | 7.198 | -1.198 | 16.15 | 1.57 |
| O11 | 1 | 0.183 0.554 0.151 | 6 | 7.180 | -1.180 | 14.67 | 1.52 |
| O12 | 1 | 0.045 0.726 0.076 | 6 | 7.194 | -1.194 | 16.01 | 1.56 |
| O13 | 1 | 0.653 0.122 0.018 | 6 | 7.197 | -1.197 | 15.17 | 1.54 |
| O14 | 1 | 0.679 0.547 0.636 | 6 | 7.201 | -1.201 | 15.15 | 1.54 |
| O15 | 1 | 0.959 0.260 0.914 | 6 | 7.190 | -1.190 | 16.04 | 1.56 |
| O16 | 1 | 0.206 0.057 0.896 | 6 | 7.191 | -1.191 | 15.90 | 1.56 |
| O17 | 1 | 0.524 0.708 0.796 | 6 | 7.193 | -1.193 | 14.99 | 1.53 |
| O18 | 1 | 0.810 0.436 0.854 | 6 | 7.193 | -1.193 | 15.40 | 1.54 |
| O19 | 1 | 0.365 0.375 0.966 | 6 | 7.197 | -1.197 | 15.08 | 1.53 |
| O20 | 1 | 0.816 0.962 0.862 | 6 | 7.187 | -1.187 | 14.89 | 1.53 |
| O21 | 1 | 0.968 0.289 0.687 | 6 | 7.172 | -1.172 | 14.71 | 1.52 |
| O22 | 1 | 0.106 0.608 0.759 | 6 | 7.183 | -1.183 | 15.86 | 1.56 |
| O23 | 1 | 0.522 0.227 0.802 | 6 | 7.194 | -1.194 | 15.13 | 1.53 |
| O24 | 1 | 0.374 0.399 0.735 | 6 | 7.176 | -1.176 | 15.95 | 1.56 |
| O25 | 1 | 0.981 0.785 0.682 | 6 | 7.195 | -1.195 | 15.03 | 1.53 |
| O26 | 1 | 0.016 0.225 0.317 | 6 | 7.177 | -1.177 | 14.73 | 1.52 |
| O27 | 1 | 0.270 0.948 0.604 | 6 | 7.186 | -1.186 | 15.78 | 1.56 |
| O28 | 1 | 0.547 0.725 0.565 | 6 | 7.181 | -1.181 | 15.92 | 1.56 |
| O29 | 1 | 0.852 0.385 0.463 | 6 | 7.175 | -1.175 | 14.92 | 1.53 |
| O30 | 1 | 0.147 0.122 0.526 | 6 | 7.178 | -1.178 | 14.71 | 1.52 |
| O31 | 1 | 0.702 0.055 0.637 | 6 | 7.193 | -1.193 | 15.00 | 1.53 |
| O32 | 1 | 0.132 0.621 0.525 | 6 | 7.155 | -1.155 | 14.71 | 1.52 |
| O33 | 1 | 0.302 0.955 0.369 | 6 | 7.168 | -1.168 | 15.28 | 1.54 |
| O34 | 1 | 0.464 0.273 0.429 | 6 | 7.189 | -1.189 | 16.21 | 1.57 |
| O35 | 1 | 0.844 0.883 0.481 | 6 | 7.200 | -1.200 | 15.13 | 1.53 |
| O36 | 1 | 0.720 0.062 0.404 | 6 | 7.200 | -1.200 | 15.85 | 1.56 |

For an error bar the charges were found again in r²SCAN with lighter settings: 500 eV, a 1×1×1 mesh, a grid of 108×128×144 points and no rVV10.

```
* Integrated atomic properties
# Integrable properties 1 to 4
# Id   cp   ncp   Name  Z   mult     Volume            Pop             Lap          electrons
  1    1    1      O    8   --   9.84874469E+01  9.10453357E+00  2.37469463E+00  7.16092075E+00
  2    2    2      O    8   --   1.01442263E+02  9.14564042E+00  3.66837978E+00  7.19664665E+00
  3    3    3      O    8   --   1.07180908E+02  9.20580334E+00  9.68574325E-02  7.18455656E+00
  4    4    4      O    8   --   1.08752452E+02  9.11351633E+00  2.25336548E+01  7.19096848E+00
  5    5    5      O    8   --   1.01433347E+02  9.19099498E+00  9.93737135E-01  7.19417592E+00
  6    6    6      O    8   --   1.03087222E+02  9.15488277E+00  2.92640917E+00  7.17586534E+00
  7    7    7      O    8   --   9.97332188E+01  9.24886421E+00 -1.67213163E+00  7.17152698E+00
  8    8    8      O    8   --   1.02027516E+02  9.31079972E+00  4.86977218E+00  7.19377576E+00
  9    9    9      O    8   --   1.02221218E+02  9.12797941E+00 -1.11040192E-01  7.19665265E+00
  10   10   10     O    8   --   1.09053971E+02  9.19654645E+00  2.11853944E-01  7.19821684E+00
  11   11   11     O    8   --   9.90363930E+01  9.25653202E+00 -4.68271770E-02  7.18042691E+00
  12   12   12     O    8   --   1.08088835E+02  9.56267536E+00  1.21759174E+00  7.19429413E+00
  13   13   13     O    8   --   1.02326980E+02  9.13007935E+00  1.54044010E+00  7.19750075E+00
  14   14   14     O    8   --   1.02271891E+02  9.17587561E+00  1.86728357E+00  7.20065881E+00
  15   15   15     O    8   --   1.08286639E+02  9.11736602E+00  9.72576587E-01  7.18883399E+00
  16   16   16     O    8   --   1.07373478E+02  9.25047859E+00 -1.95484768E-01  7.19140147E+00
  17   17   17     O    8   --   1.01272313E+02  9.12327772E+00  7.17643199E+00  7.19379722E+00
  18   18   18     O    8   --   1.03859862E+02  9.17767574E+00  3.19432499E+00  7.19359288E+00
  19   19   19     O    8   --   1.01932696E+02  9.20089011E+00  6.79276913E+00  7.19877602E+00
  20   20   20     O    8   --   1.00564887E+02  9.41375921E+00  1.80272729E+00  7.18901132E+00
  21   21   21     O    8   --   9.94946240E+01  9.19843668E+00 -2.66545131E+00  7.17468626E+00
  22   22   22     O    8   --   1.07032936E+02  9.14146321E+00  5.38624376E-01  7.18406181E+00
  23   23   23     O    8   --   1.02024345E+02  9.15502707E+00  5.11777719E+00  7.19446871E+00
  24   24   24     O    8   --   1.07668914E+02  9.19518974E+00  3.08662483E-01  7.17541132E+00
  25   25   25     O    8   --   1.01370747E+02  9.17646974E+00  6.91425146E-01  7.19459536E+00
  26   26   26     O    8   --   9.95031086E+01  9.20430715E+00 -1.14225100E+00  7.17712833E+00
  27   27   27     O    8   --   1.06575203E+02  9.19340504E+00  2.31908229E+00  7.18719136E+00
  28   28   28     O    8   --   1.07523926E+02  9.18000948E+00 -4.43400767E-01  7.18027435E+00
  29   29   29     O    8   --   1.00780029E+02  9.18467211E+00 -5.52331831E+00  7.17443711E+00
  30   30   30     O    8   --   9.91475796E+01  9.17663008E+00  2.05843758E+00  7.17781134E+00
  31   31   31     O    8   --   1.01389074E+02  9.24596151E+00 -2.41676887E+00  7.19438587E+00
  32   32   32     O    8   --   9.94627713E+01  9.10121527E+00  3.30791364E+00  7.15662783E+00
  33   33   33     O    8   --   1.03267950E+02  9.15277156E+00 -9.01985992E-01  7.16987696E+00
  34   34   34     O    8   --   1.09351376E+02  9.44314540E+00  4.93546858E-01  7.18650388E+00
  35   35   35     O    8   --   1.02066671E+02  9.28548702E+00  2.13569007E+00  7.19921167E+00
  36   36   36     O    8   --   1.07049219E+02  9.25986700E+00 -3.61732067E-01  7.20093738E+00
  37   37   37     Se   34  --   9.48231064E+01  3.52682371E+01 -1.06511320E-01  4.07124134E+00
  38   38   38     Se   34  --   9.44712457E+01  3.10521695E+01 -1.92101034E+00  4.08783466E+00
  39   39   39     Se   34  --   9.35449599E+01  3.05384430E+01 -5.70472058E-01  4.07968961E+00
  40   40   40     Se   34  --   9.13541932E+01  3.08216880E+01 -4.35419693E+00  4.07601391E+00
  41   41   41     Se   34  --   9.52219940E+01  3.05866817E+01 -3.16625949E-02  4.08428115E+00
  42   42   42     Se   34  --   9.62730226E+01  3.04451392E+01 -5.36472776E-02  4.08481802E+00
  43   43   43     Se   34  --   9.32506200E+01  3.08574564E+01  1.78116884E-01  4.06891382E+00
  44   44   44     Se   34  --   9.26443054E+01  3.06293167E+01  8.37530907E-01  4.08055275E+00
  45   45   45     Se   34  --   9.62757065E+01  3.15197780E+01 -4.29856680E-01  4.07184067E+00
  46   46   46     Se   34  --   9.64852295E+01  3.37915934E+01 -2.02160753E+00  4.08689260E+00
  47   47   47     Se   34  --   9.28183943E+01  6.40331789E+01 -1.12766836E+01  4.07932085E+00
  48   48   48     Se   34  --   9.44141622E+01  3.14225954E+01 -5.08728553E-01  4.08150630E+00
  49   49   49     Sr   38  --   1.17341797E+02  3.48879884E+01 -2.02465614E+00  8.31008989E+00
  50   50   50     Sr   38  --   1.15542060E+02  3.52224082E+01 -2.63910858E+00  8.31285107E+00
  51   51   51     Sr   38  --   1.17727638E+02  3.48855800E+01  1.49332846E+00  8.31032026E+00
  52   52   52     Sr   38  --   1.15549389E+02  3.46710144E+01  1.23864605E+00  8.31171008E+00
  53   53   53     Ba   56  --   1.57209816E+02  5.55234220E+01 -1.23295488E+01  8.34416068E+00
  54   54   54     Ba   56  --   1.57845513E+02  5.56768454E+01 -1.02882636E+01  8.34314024E+00
  55   55   55     Ba   56  --   1.58525958E+02  5.36933571E+01 -8.37888005E+00  8.34224557E+00
  56   56   56     Ba   56  --   1.57756023E+02  5.27646665E+01 -4.22006312E+00  8.34518950E+00
  57   57   57     Ba   56  --   1.56120050E+02  5.18833384E+01  1.73473582E+00  8.34536676E+00
  58   58   58     Ba   56  --   1.56075643E+02  5.07916063E+01 -1.77299488E+00  8.34372252E+00
  59   59   59     Pb   82  --   1.47383118E+02  7.48338466E+01 -1.48881312E+00  1.45099227E+01
  60   60   60     Pb   82  --   1.45313994E+02  7.42216133E+01 -4.79592492E+00  1.45091687E+01
------------------------------------------------------------------------------------------------
  Sum                            6.55610995E+03  1.35152419E+03 -2.95363733E-11  4.20000003E+02
```

critic2 took 8.5 s, reading the grids included, with 16 threads (AMD EPYC).

Then they were found with those settings in the hybrid HSE06.

```
       N       E                     dE             d eps       ncg     rms          rms(c)
DAV:   1    -0.472055378380E+03   -0.47206E+03   -0.13150E+01   736   0.165E+01    0.551E+00
DAV:   2    -0.472107805369E+03   -0.52427E-01   -0.74353E-01   864   0.389E+00    0.699E+00
DAV:   3    -0.472064828320E+03    0.42977E-01   -0.11254E-01   864   0.183E+00    0.681E+00
DAV:   4    -0.472045910682E+03    0.18918E-01   -0.31799E-02   800   0.103E+00    0.561E+00
DAV:   5    -0.472038600595E+03    0.73101E-02   -0.10649E-02   608   0.569E-01    0.435E+00
DAV:   6    -0.472035780491E+03    0.28201E-02   -0.36027E-03   448   0.342E-01    0.331E+00
DAV:   7    -0.472034652722E+03    0.11278E-02   -0.18250E-03   368   0.244E-01    0.251E+00
DAV:   8    -0.472034226070E+03    0.42665E-03   -0.12945E-03   368   0.209E-01    0.190E+00
DAV:   9    -0.472034087871E+03    0.13820E-03   -0.86084E-04   352   0.182E-01    0.144E+00
DAV:  10    -0.472034062341E+03    0.25530E-04   -0.64108E-04   352   0.154E-01    0.110E+00
DAV:  11    -0.472034084068E+03   -0.21727E-04   -0.48089E-04   304   0.130E-01    0.835E-01
DAV:  12    -0.472034117487E+03   -0.33419E-04   -0.33206E-04   304   0.112E-01    0.640E-01
DAV:  13    -0.472034148447E+03   -0.30959E-04   -0.23427E-04   304   0.101E-01    0.490E-01
DAV:  14    -0.472034175811E+03   -0.27364E-04   -0.16930E-04   304   0.787E-02
   1 F= -.47203418E+03 E0= -.47203418E+03  d E =-.576280E-48
```

```
* Integrated atomic properties
# Integrable properties 1 to 4
# Id   cp   ncp   Name  Z   mult     Volume            Pop             Lap          electrons
  1    1    1      O    8   --   9.93091288E+01  9.12630940E+00  2.42124328E+00  7.18275801E+00
  2    2    2      O    8   --   1.01854028E+02  9.16058953E+00  3.57794461E+00  7.21105217E+00
  3    3    3      O    8   --   1.07726014E+02  9.22379032E+00 -1.22099782E-01  7.20256490E+00
  4    4    4      O    8   --   1.09188866E+02  9.13025291E+00  2.25917550E+01  7.20755515E+00
  5    5    5      O    8   --   1.01864483E+02  9.20653850E+00  8.54367223E-01  7.20918527E+00
  6    6    6      O    8   --   1.03718204E+02  9.17310077E+00  3.20908056E+00  7.19400946E+00
  7    7    7      O    8   --   1.00279456E+02  9.26631376E+00 -1.51570190E+00  7.18883703E+00
  8    8    8      O    8   --   1.02386564E+02  9.32596058E+00  4.74124845E+00  7.20840257E+00
  9    9    9      O    8   --   1.02590996E+02  9.14306056E+00 -1.06293017E-01  7.21112021E+00
  10   10   10     O    8   --   1.09583052E+02  9.21324918E+00  2.28642396E-01  7.21446531E+00
  11   11   11     O    8   --   9.96740723E+01  9.27447243E+00  3.42289331E-02  7.19833840E+00
  12   12   12     O    8   --   1.08633222E+02  9.57993469E+00  1.24454581E+00  7.21162497E+00
  13   13   13     O    8   --   1.02676170E+02  9.14437698E+00  1.45524415E+00  7.21096907E+00
  14   14   14     O    8   --   1.02568011E+02  9.18999573E+00  1.92680954E+00  7.21420779E+00
  15   15   15     O    8   --   1.08738863E+02  9.13429428E+00  1.26915700E+00  7.20525071E+00
  16   16   16     O    8   --   1.07829036E+02  9.26669532E+00 -1.51569336E-01  7.20709292E+00
  17   17   17     O    8   --   1.01696422E+02  9.13909507E+00  6.97918662E+00  7.20910250E+00
  18   18   18     O    8   --   1.04176993E+02  9.19167887E+00  3.15407666E+00  7.20687225E+00
  19   19   19     O    8   --   1.02300399E+02  9.21577189E+00  6.75345800E+00  7.21309943E+00
  20   20   20     O    8   --   1.00923145E+02  9.42865736E+00  2.05033534E+00  7.20315540E+00
  21   21   21     O    8   --   1.00029937E+02  9.21584555E+00 -2.65176203E+00  7.19174717E+00
  22   22   22     O    8   --   1.07701142E+02  9.16103514E+00  4.46848755E-01  7.20347286E+00
  23   23   23     O    8   --   1.02324646E+02  9.16925107E+00  5.02711831E+00  7.20782639E+00
  24   24   24     O    8   --   1.08376535E+02  9.21589338E+00  3.44062822E-01  7.19593613E+00
  25   25   25     O    8   --   1.01655405E+02  9.19051119E+00  7.37888786E-01  7.20785317E+00
  26   26   26     O    8   --   1.00134363E+02  9.22221166E+00 -6.87338490E-01  7.19500156E+00
  27   27   27     O    8   --   1.07159885E+02  9.21209276E+00  2.08616937E+00  7.20564886E+00
  28   28   28     O    8   --   1.08232961E+02  9.20038091E+00 -4.14487993E-01  7.20060222E+00
  29   29   29     O    8   --   1.01282205E+02  9.20192266E+00 -5.85067648E+00  7.19143572E+00
  30   30   30     O    8   --   9.97248890E+01  9.19438918E+00  2.30290752E+00  7.19534733E+00
  31   31   31     O    8   --   1.01714970E+02  9.26048087E+00 -2.36701731E+00  7.20828908E+00
  32   32   32     O    8   --   1.00244661E+02  9.12232178E+00  3.28589416E+00  7.17773803E+00
  33   33   33     O    8   --   1.03909439E+02  9.17151077E+00 -4.97573048E-01  7.18851375E+00
  34   34   34     O    8   --   1.09948134E+02  9.46176927E+00  5.02708236E-01  7.20520192E+00
  35   35   35     O    8   --   1.02373181E+02  9.29943084E+00  2.23400129E+00  7.21278788E+00
  36   36   36     O    8   --   1.07526311E+02  9.27651646E+00  1.00547550E-01  7.21753306E+00
  37   37   37     Se   34  --   9.41448797E+01  3.52336753E+01 -2.47335215E-01  4.03733013E+00
  38   38   38     Se   34  --   9.37879174E+01  3.10178755E+01 -1.76186680E+00  4.05428754E+00
  39   39   39     Se   34  --   9.28921030E+01  3.05044866E+01 -6.11626095E-01  4.04622049E+00
  40   40   40     Se   34  --   9.06727783E+01  3.07867156E+01 -4.78704729E+00  4.04180003E+00
  41   41   41     Se   34  --   9.45231418E+01  3.05523615E+01 -5.31294210E-02  4.05048859E+00
  42   42   42     Se   34  --   9.56094044E+01  3.04113991E+01 -7.93558253E-02  4.05161070E+00
  43   43   43     Se   34  --   9.26781528E+01  3.08244802E+01  1.33566390E-01  4.03667935E+00
  44   44   44     Se   34  --   9.20022945E+01  3.05955031E+01  8.15551879E-01  4.04711520E+00
  45   45   45     Se   34  --   9.56672065E+01  3.14865154E+01 -3.59101611E-01  4.03926895E+00
  46   46   46     Se   34  --   9.57884565E+01  3.37571581E+01 -2.07554310E+00  4.05312026E+00
  47   47   47     Se   34  --   9.21758748E+01  6.39985977E+01 -1.16057657E+01  4.04587607E+00
  48   48   48     Se   34  --   9.37682946E+01  3.13884718E+01 -4.32742357E-01  4.04819896E+00
  49   49   49     Sr   38  --   1.17126655E+02  3.48798576E+01 -2.24796405E+00  8.30217659E+00
  50   50   50     Sr   38  --   1.15318007E+02  3.52142319E+01 -2.63351977E+00  8.30521364E+00
  51   51   51     Sr   38  --   1.17511502E+02  3.48773855E+01  1.43662476E+00  8.30242448E+00
  52   52   52     Sr   38  --   1.15320745E+02  3.46628388E+01  1.15514556E+00  8.30364441E+00
  53   53   53     Ba   56  --   1.56473591E+02  5.55102631E+01 -1.20026856E+01  8.33093722E+00
  54   54   54     Ba   56  --   1.57101043E+02  5.56634506E+01 -1.01157664E+01  8.33003738E+00
  55   55   55     Ba   56  --   1.57784381E+02  5.36799635E+01 -8.54441949E+00  8.32910627E+00
  56   56   56     Ba   56  --   1.57027831E+02  5.27511779E+01 -4.45106779E+00  8.33202683E+00
  57   57   57     Ba   56  --   1.55386821E+02  5.18700626E+01  1.53431789E+00  8.33249857E+00
  58   58   58     Ba   56  --   1.55334025E+02  5.07784410E+01 -1.54671282E+00  8.33079792E+00
  59   59   59     Pb   82  --   1.44996469E+02  7.47907659E+01 -1.83053640E+00  1.44675100E+01
  60   60   60     Pb   82  --   1.42962584E+02  7.41790965E+01 -4.88397172E+00  1.44670344E+01
------------------------------------------------------------------------------------------------
  Sum                            6.55610995E+03  1.35152448E+03  2.08002504E-11  4.20000003E+02
```

The error bar is the root of the sum of the squares of the two changes in each element's mean. It covers the settings and the choice between these two functionals, and not the choice of how to divide space.

| Element | First run (e) | Lighter settings (e) | HSE06 (e) | ± |
| --- | --- | --- | --- | --- |
| Ba | +1.654 | +1.656 | +1.669 | 0.013 |
| Sr | +1.688 | +1.689 | +1.697 | 0.008 |
| Pb | +1.490 | +1.490 | +1.533 | 0.042 |
| Se | +1.921 | +1.921 | +1.954 | 0.033 |
| O | -1.186 | -1.187 | -1.203 | 0.017 |

Hirshfeld's rule divides space otherwise. It shares the density at each point among the atoms in proportion to their free, neutral densities, and usually gives smaller charges. Here it was applied to the smooth valence density of the first run.

```
* Integrated atomic properties
# Integrable properties 1 to 4
# Id   cp   ncp   Name  Z   mult     Volume            Pop             Lap          electrons
  1    1    1      O    8   --   6.20576042E+01  8.33731507E+00 -2.27275275E+00  6.28410784E+00
  2    2    2      O    8   --   6.18116023E+01  8.27036131E+00 -2.38950789E+00  6.27948287E+00
  3    3    3      O    8   --   6.47613015E+01  8.48537162E+00 -2.28083472E+00  6.29113823E+00
  4    4    4      O    8   --   6.52809573E+01  8.44831927E+00 -2.30883780E+00  6.28702564E+00
  5    5    5      O    8   --   6.19388566E+01  8.28471422E+00 -2.38452373E+00  6.28138562E+00
  6    6    6      O    8   --   6.34211060E+01  8.28205973E+00 -2.30408024E+00  6.28067240E+00
  7    7    7      O    8   --   6.21152637E+01  8.34703475E+00 -2.32477962E+00  6.27466758E+00
  8    8    8      O    8   --   6.21165514E+01  8.30006871E+00 -2.38777580E+00  6.28201265E+00
  9    9    9      O    8   --   6.22325726E+01  8.33542618E+00 -2.39924035E+00  6.28175825E+00
  10   10   10     O    8   --   6.46260387E+01  8.25965372E+00 -2.35181556E+00  6.28332431E+00
  11   11   11     O    8   --   6.15212964E+01  8.27042744E+00 -2.34448058E+00  6.27944271E+00
  12   12   12     O    8   --   6.46687933E+01  8.33912296E+00 -2.33829865E+00  6.28696348E+00
  13   13   13     O    8   --   6.20482362E+01  8.27488997E+00 -2.40225112E+00  6.27566648E+00
  14   14   14     O    8   --   6.22747145E+01  8.30540988E+00 -2.38513304E+00  6.28176418E+00
  15   15   15     O    8   --   6.44619488E+01  8.28248184E+00 -2.28573695E+00  6.27703059E+00
  16   16   16     O    8   --   6.43545922E+01  8.28879655E+00 -2.32654749E+00  6.27752817E+00
  17   17   17     O    8   --   6.19640623E+01  8.31820660E+00 -2.39509335E+00  6.28614008E+00
  18   18   18     O    8   --   6.28795817E+01  8.28286681E+00 -2.34292421E+00  6.27081271E+00
  19   19   19     O    8   --   6.18867808E+01  8.29777530E+00 -2.40087637E+00  6.28279939E+00
  20   20   20     O    8   --   6.18128661E+01  8.31038597E+00 -2.39342549E+00  6.27305676E+00
  21   21   21     O    8   --   6.13478901E+01  8.34095988E+00 -2.32540143E+00  6.26727183E+00
  22   22   22     O    8   --   6.51924381E+01  8.27875949E+00 -2.25988638E+00  6.29672289E+00
  23   23   23     O    8   --   6.23766105E+01  8.29067302E+00 -2.37200121E+00  6.27340765E+00
  24   24   24     O    8   --   6.50021861E+01  8.32860184E+00 -2.25793612E+00  6.28780431E+00
  25   25   25     O    8   --   6.18978890E+01  8.26362842E+00 -2.38355749E+00  6.27405904E+00
  26   26   26     O    8   --   6.17513613E+01  8.34819016E+00 -2.34389455E+00  6.27854449E+00
  27   27   27     O    8   --   6.48374343E+01  8.28292319E+00 -2.25959391E+00  6.29554301E+00
  28   28   28     O    8   --   6.50090978E+01  8.32075817E+00 -2.26751009E+00  6.29018488E+00
  29   29   29     O    8   --   6.24628298E+01  8.30333670E+00 -2.31731930E+00  6.27503524E+00
  30   30   30     O    8   --   6.14585370E+01  8.29235341E+00 -2.34661679E+00  6.27739340E+00
  31   31   31     O    8   --   6.21797927E+01  8.40262872E+00 -2.39042997E+00  6.27728945E+00
  32   32   32     O    8   --   6.23435028E+01  8.30859875E+00 -2.26932215E+00  6.27627347E+00
  33   33   33     O    8   --   6.37961641E+01  8.32169141E+00 -2.29225733E+00  6.28460308E+00
  34   34   34     O    8   --   6.59366388E+01  8.29566861E+00 -2.25552944E+00  6.29941565E+00
  35   35   35     O    8   --   6.21584978E+01  8.37119924E+00 -2.39691546E+00  6.27800148E+00
  36   36   36     O    8   --   6.43040393E+01  8.33209355E+00 -2.34017343E+00  6.29142766E+00
  37   37   37     Se   34  --   1.28553700E+02  3.30042227E+01  2.74672850E+00  5.53407928E+00
  38   38   38     Se   34  --   1.28782890E+02  3.41925054E+01  2.69729358E+00  5.54301838E+00
  39   39   39     Se   34  --   1.26850329E+02  4.05372393E+01  2.55634023E+00  5.52536161E+00
  40   40   40     Se   34  --   1.27497818E+02  3.19356514E+01  2.85655205E+00  5.55072684E+00
  41   41   41     Se   34  --   1.29029451E+02  3.21925504E+01  2.70895938E+00  5.54327320E+00
  42   42   42     Se   34  --   1.30106454E+02  5.77955155E+01  2.54904874E+00  5.53788638E+00
  43   43   43     Se   34  --   1.29586429E+02  3.24767581E+01  2.82398934E+00  5.55648028E+00
  44   44   44     Se   34  --   1.26330481E+02  3.21002519E+01  2.64885143E+00  5.52904355E+00
  45   45   45     Se   34  --   1.30939403E+02  3.27135330E+01  2.74149900E+00  5.54307389E+00
  46   46   46     Se   34  --   1.30726463E+02  3.21451051E+01  2.76624026E+00  5.55124450E+00
  47   47   47     Se   34  --   1.27631387E+02  3.67262286E+01  2.74049861E+00  5.53978589E+00
  48   48   48     Se   34  --   1.29179952E+02  3.22351158E+01  2.77479150E+00  5.54810536E+00
  49   49   49     Sr   38  --   2.09826002E+02  3.89095636E+01  4.31313360E+00  9.60958437E+00
  50   50   50     Sr   38  --   2.08703814E+02  3.61813445E+01  4.50442550E+00  9.65179231E+00
  51   51   51     Sr   38  --   2.10974567E+02  3.61447960E+01  4.41105806E+00  9.62907937E+00
  52   52   52     Sr   38  --   2.05816940E+02  3.82517865E+01  4.42318124E+00  9.63266614E+00
  53   53   53     Ba   56  --   2.48542024E+02  5.70241255E+01  4.69958102E+00  9.67471179E+00
  54   54   54     Ba   56  --   2.50851969E+02  5.45383383E+01  4.69541959E+00  9.67475507E+00
  55   55   55     Ba   56  --   2.51265799E+02  5.35603174E+01  4.63654415E+00  9.66264568E+00
  56   56   56     Ba   56  --   2.48845249E+02  5.45538173E+01  4.64110978E+00  9.66204199E+00
  57   57   57     Ba   56  --   2.48584713E+02  5.29089884E+01  4.75333850E+00  9.68841232E+00
  58   58   58     Ba   56  --   2.49460177E+02  5.39105060E+01  4.77873995E+00  9.69005935E+00
  59   59   59     Pb   82  --   2.04748571E+02  7.61543166E+01  2.78794741E+00  1.53845811E+01
  60   60   60     Pb   82  --   2.02985731E+02  7.60986302E+01  2.84198931E+00  1.53978356E+01
------------------------------------------------------------------------------------------------
  Sum                            6.55610995E+03  1.35569396E+03 -6.37207176E-10  4.20000002E+02
```

critic2 took 23.4 s, reading the grids included, with 16 threads (AMD EPYC).

| Element | Valence | Mean N | Hirshfeld charge (e) | Bader charge (e) |
| --- | --- | --- | --- | --- |
| Ba | 10 | 9.675 | +0.325 | +1.654 |
| Sr | 10 | 9.631 | +0.369 | +1.688 |
| Pb | 16 | 15.391 | +0.609 | +1.490 |
| Se | 6 | 5.542 | +0.458 | +1.921 |
| O | 6 | 6.282 | -0.282 | -1.186 |

The nominal charges are oxidation states that were assumed with the composition, and not calculated, so they need not be this structure's. Against them the mean Bader charges are Ba +1.65 for +2 (83%), Sr +1.69 for +2 (84%), Pb +1.49 for +2 (74%), Se +1.92 for +4 (48%) and O -1.19 for -2 (59%).

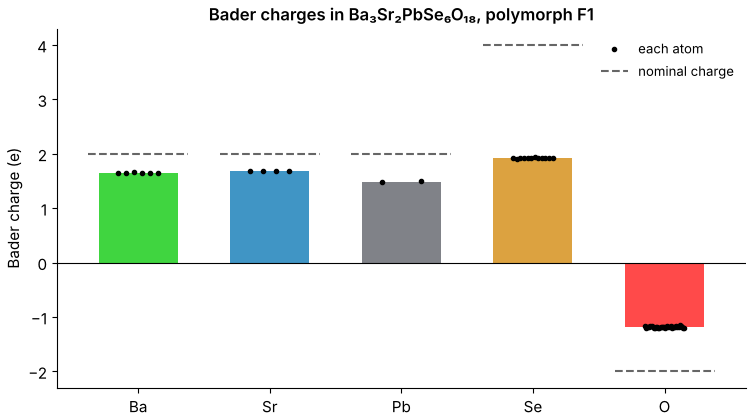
Ordering F1-209 (P1). The Bader charge of each atom (dots) and each element's mean (bars), with the assumed nominal charges (dashed).

Neighbours are pairs with no third atom in the sphere that they span, and within 1.2 times either atom's nearest distance, with each distance scaled by the two covalent radii. A contact with under a fifth of the density of the densest one between the same elements is left out, as is one whose line dips twice. Along each pair's straight line the density of all electrons was interpolated, and its least value found. That lies close to the bond critical point of an unbent bond. It is low where closed shells touch, and higher where electrons are shared. Its place divides the distance into two radii.

| Pair | Distance (Å) | In the cell | Least density (e/Å³) | First radius (Å) | Second radius (Å) |
| --- | --- | --- | --- | --- | --- |
| Se6–O15 | 1.694 | 1 | 1.460 | 0.81 | 0.88 |
| Se2–O3 | 1.696 | 1 | 1.454 | 0.81 | 0.88 |
| Se10–O27 | 1.697 | 1 | 1.452 | 0.81 | 0.88 |
| Se10–O33 | 1.698 | 1 | 1.447 | 0.82 | 0.88 |
| Se5–O23 | 1.699 | 1 | 1.446 | 0.82 | 0.88 |
| Se1–O7 | 1.700 | 1 | 1.443 | 0.82 | 0.88 |
| Se6–O18 | 1.700 | 1 | 1.444 | 0.82 | 0.88 |
| Se2–O6 | 1.701 | 1 | 1.438 | 0.82 | 0.88 |
| Se8–O20 | 1.701 | 1 | 1.438 | 0.82 | 0.88 |
| Se11–O4 | 1.701 | 1 | 1.440 | 0.82 | 0.88 |
| Se3–O16 | 1.702 | 1 | 1.439 | 0.82 | 0.89 |
| Se3–O2 | 1.702 | 1 | 1.433 | 0.82 | 0.89 |
| Se9–O31 | 1.702 | 1 | 1.435 | 0.82 | 0.89 |
| Se3–O5 | 1.703 | 1 | 1.431 | 0.82 | 0.89 |
| Se5–O24 | 1.703 | 1 | 1.434 | 0.82 | 0.89 |
| Se12–O22 | 1.703 | 1 | 1.435 | 0.82 | 0.89 |
| Se8–O13 | 1.704 | 1 | 1.427 | 0.82 | 0.89 |
| Se12–O25 | 1.704 | 1 | 1.431 | 0.82 | 0.89 |
| Se1–O12 | 1.705 | 1 | 1.429 | 0.82 | 0.89 |
| Se11–O29 | 1.705 | 1 | 1.430 | 0.82 | 0.89 |
| Se4–O34 | 1.706 | 1 | 1.425 | 0.82 | 0.89 |
| Se7–O17 | 1.706 | 1 | 1.421 | 0.82 | 0.89 |
| Se9–O35 | 1.706 | 1 | 1.424 | 0.82 | 0.89 |
| Se5–O19 | 1.707 | 1 | 1.419 | 0.82 | 0.89 |
| Se9–O36 | 1.707 | 1 | 1.422 | 0.82 | 0.89 |
| Se1–O11 | 1.708 | 1 | 1.418 | 0.82 | 0.89 |
| Se2–O9 | 1.708 | 1 | 1.419 | 0.82 | 0.89 |
| Se4–O8 | 1.708 | 1 | 1.419 | 0.82 | 0.89 |
| Se8–O10 | 1.708 | 1 | 1.421 | 0.82 | 0.89 |
| Se7–O28 | 1.709 | 1 | 1.419 | 0.82 | 0.89 |
| Se7–O14 | 1.709 | 1 | 1.415 | 0.82 | 0.89 |
| Se11–O26 | 1.709 | 1 | 1.414 | 0.82 | 0.89 |
| Se12–O32 | 1.710 | 1 | 1.412 | 0.82 | 0.89 |
| Se6–O21 | 1.714 | 1 | 1.402 | 0.82 | 0.89 |
| Se4–O1 | 1.717 | 1 | 1.391 | 0.82 | 0.89 |
| Se10–O30 | 1.718 | 1 | 1.389 | 0.82 | 0.89 |
| Pb2–O21 | 2.531 | 1 | 0.273 | 1.34 | 1.19 |
| Pb2–O30 | 2.539 | 1 | 0.267 | 1.35 | 1.19 |
| Pb1–O1 | 2.546 | 1 | 0.264 | 1.35 | 1.20 |
| Pb1–O32 | 2.554 | 1 | 0.261 | 1.35 | 1.20 |
| Pb2–O26 | 2.609 | 1 | 0.236 | 1.38 | 1.23 |
| Pb1–O11 | 2.615 | 1 | 0.233 | 1.39 | 1.23 |
| Pb1–O7 | 2.729 | 1 | 0.185 | 1.45 | 1.28 |
| Pb1–O28 | 2.738 | 1 | 0.186 | 1.45 | 1.29 |
| Pb2–O24 | 2.740 | 1 | 0.184 | 1.45 | 1.29 |
| Pb2–O29 | 2.756 | 1 | 0.175 | 1.46 | 1.30 |
| Pb1–O6 | 2.772 | 1 | 0.169 | 1.47 | 1.30 |
| Pb2–O1 | 2.823 | 1 | 0.153 | 1.50 | 1.33 |
| Pb2–O32 | 2.837 | 1 | 0.150 | 1.50 | 1.33 |
| Pb1–O33 | 2.869 | 1 | 0.141 | 1.52 | 1.35 |
| Ba6–O11 | 2.708 | 1 | 0.207 | 1.46 | 1.25 |
| Ba2–O2 | 2.722 | 1 | 0.201 | 1.47 | 1.25 |
| Ba6–O19 | 2.725 | 1 | 0.199 | 1.47 | 1.25 |
| Ba2–O17 | 2.726 | 1 | 0.199 | 1.47 | 1.25 |
| Ba6–O5 | 2.735 | 1 | 0.197 | 1.48 | 1.26 |
| Ba5–O5 | 2.737 | 1 | 0.193 | 1.48 | 1.26 |
| Ba1–O31 | 2.740 | 1 | 0.196 | 1.48 | 1.26 |
| Ba1–O27 | 2.751 | 1 | 0.192 | 1.49 | 1.27 |
| Ba3–O33 | 2.752 | 1 | 0.188 | 1.49 | 1.27 |
| Ba3–O36 | 2.761 | 1 | 0.188 | 1.49 | 1.27 |
| Ba4–O17 | 2.761 | 1 | 0.187 | 1.49 | 1.27 |
| Ba4–O9 | 2.764 | 1 | 0.184 | 1.49 | 1.27 |
| Ba5–O26 | 2.766 | 1 | 0.183 | 1.49 | 1.27 |
| Ba5–O33 | 2.766 | 1 | 0.185 | 1.49 | 1.27 |
| Ba1–O2 | 2.768 | 1 | 0.183 | 1.49 | 1.27 |
| Ba1–O23 | 2.772 | 1 | 0.181 | 1.50 | 1.28 |
| Ba2–O19 | 2.776 | 1 | 0.182 | 1.50 | 1.28 |
| Ba1–O13 | 2.783 | 1 | 0.179 | 1.50 | 1.28 |
| Ba4–O18 | 2.788 | 1 | 0.175 | 1.51 | 1.28 |
| Ba1–O17 | 2.790 | 1 | 0.175 | 1.51 | 1.28 |
| Ba3–O6 | 2.791 | 1 | 0.173 | 1.51 | 1.28 |
| Ba5–O35 | 2.791 | 1 | 0.176 | 1.51 | 1.28 |
| Ba6–O26 | 2.795 | 1 | 0.174 | 1.51 | 1.29 |
| Ba4–O12 | 2.797 | 1 | 0.174 | 1.51 | 1.29 |
| Ba6–O15 | 2.797 | 1 | 0.173 | 1.51 | 1.29 |
| Ba3–O2 | 2.799 | 1 | 0.172 | 1.51 | 1.29 |
| Ba6–O8 | 2.805 | 1 | 0.170 | 1.51 | 1.29 |
| Ba2–O6 | 2.809 | 1 | 0.169 | 1.52 | 1.29 |
| Ba2–O11 | 2.810 | 1 | 0.168 | 1.52 | 1.29 |
| Ba5–O10 | 2.814 | 1 | 0.168 | 1.52 | 1.29 |
| Ba5–O30 | 2.816 | 1 | 0.167 | 1.52 | 1.30 |
| Ba1–O20 | 2.818 | 1 | 0.166 | 1.52 | 1.30 |
| Ba4–O14 | 2.819 | 1 | 0.166 | 1.52 | 1.30 |
| Ba6–O1 | 2.819 | 1 | 0.165 | 1.52 | 1.30 |
| Ba3–O5 | 2.820 | 1 | 0.165 | 1.52 | 1.30 |
| Ba3–O8 | 2.821 | 1 | 0.165 | 1.52 | 1.30 |
| Ba4–O20 | 2.824 | 1 | 0.163 | 1.52 | 1.30 |
| Ba2–O9 | 2.825 | 1 | 0.163 | 1.53 | 1.30 |
| Ba5–O7 | 2.827 | 1 | 0.162 | 1.53 | 1.30 |
| Ba2–O22 | 2.829 | 1 | 0.162 | 1.53 | 1.30 |
| Ba4–O25 | 2.836 | 1 | 0.160 | 1.53 | 1.30 |
| Ba3–O13 | 2.859 | 1 | 0.152 | 1.54 | 1.32 |
| Ba4–O22 | 2.947 | 1 | 0.127 | 1.59 | 1.36 |
| Ba5–O36 | 2.963 | 1 | 0.123 | 1.60 | 1.36 |
| Ba2–O24 | 2.976 | 1 | 0.120 | 1.61 | 1.37 |
| Ba3–O10 | 2.980 | 1 | 0.119 | 1.61 | 1.37 |
| Ba5–O12 | 2.985 | 1 | 0.117 | 1.61 | 1.37 |
| Ba3–O34 | 3.009 | 1 | 0.112 | 1.62 | 1.38 |
| Ba6–O4 | 3.020 | 1 | 0.110 | 1.63 | 1.39 |
| Ba4–O10 | 3.037 | 1 | 0.105 | 1.64 | 1.40 |
| Ba1–O28 | 3.054 | 1 | 0.102 | 1.65 | 1.40 |
| Ba6–O16 | 3.057 | 1 | 0.101 | 1.65 | 1.41 |
| Ba2–O12 | 3.061 | 1 | 0.100 | 1.65 | 1.41 |
| Ba1–O16 | 3.066 | 1 | 0.099 | 1.66 | 1.41 |
| Sr1–O13 | 2.581 | 1 | 0.197 | 1.34 | 1.24 |
| Sr2–O7 | 2.600 | 1 | 0.186 | 1.35 | 1.25 |
| Sr4–O20 | 2.603 | 1 | 0.186 | 1.35 | 1.25 |
| Sr2–O35 | 2.604 | 1 | 0.186 | 1.35 | 1.25 |
| Sr1–O8 | 2.605 | 1 | 0.186 | 1.35 | 1.25 |
| Sr2–O3 | 2.613 | 1 | 0.186 | 1.36 | 1.25 |
| Sr3–O14 | 2.619 | 1 | 0.181 | 1.36 | 1.26 |
| Sr4–O25 | 2.619 | 1 | 0.179 | 1.36 | 1.26 |
| Sr1–O19 | 2.640 | 1 | 0.176 | 1.37 | 1.27 |
| Sr1–O9 | 2.645 | 1 | 0.174 | 1.38 | 1.27 |
| Sr2–O25 | 2.651 | 1 | 0.172 | 1.38 | 1.27 |
| Sr3–O21 | 2.657 | 1 | 0.169 | 1.38 | 1.28 |
| Sr3–O34 | 2.662 | 1 | 0.168 | 1.38 | 1.28 |
| Sr3–O29 | 2.667 | 1 | 0.163 | 1.39 | 1.28 |
| Sr4–O16 | 2.671 | 1 | 0.163 | 1.39 | 1.28 |
| Sr4–O31 | 2.673 | 1 | 0.163 | 1.39 | 1.28 |
| Sr3–O23 | 2.676 | 1 | 0.160 | 1.39 | 1.28 |
| Sr1–O4 | 2.679 | 1 | 0.160 | 1.39 | 1.29 |
| Sr2–O29 | 2.688 | 1 | 0.156 | 1.40 | 1.29 |
| Sr2–O32 | 2.689 | 1 | 0.157 | 1.40 | 1.29 |
| Sr2–O14 | 2.693 | 1 | 0.156 | 1.40 | 1.29 |
| Sr3–O31 | 2.699 | 1 | 0.153 | 1.40 | 1.30 |
| Sr3–O18 | 2.699 | 1 | 0.154 | 1.40 | 1.30 |
| Sr1–O18 | 2.708 | 1 | 0.149 | 1.41 | 1.30 |
| Sr4–O35 | 2.710 | 1 | 0.150 | 1.41 | 1.30 |
| Sr1–O23 | 2.738 | 1 | 0.141 | 1.40 | 1.34 |
| Sr4–O30 | 2.744 | 1 | 0.139 | 1.43 | 1.32 |
| Sr4–O21 | 2.804 | 1 | 0.121 | 1.43 | 1.37 |
| Sr4–O15 | 2.849 | 1 | 0.110 | 1.45 | 1.40 |
| Sr4–O27 | 2.855 | 1 | 0.108 | 1.46 | 1.40 |
| Sr2–O28 | 2.948 | 1 | 0.089 | 1.50 | 1.44 |
| Sr3–O36 | 3.017 | 1 | 0.077 | 1.54 | 1.48 |
| Sr1–O3 | 3.020 | 1 | 0.076 | 1.54 | 1.48 |
| Sr3–O24 | 3.135 | 1 | 0.060 | 1.60 | 1.54 |
| Ba6–Se8 | 3.549 | 1 | 0.078 | 1.74 | 1.81 |
| Ba5–Se2 | 3.550 | 1 | 0.079 | 1.74 | 1.81 |
| Ba4–Se3 | 3.555 | 1 | 0.077 | 1.74 | 1.81 |
| Ba3–Se11 | 3.578 | 1 | 0.073 | 1.75 | 1.82 |
| Ba2–Se6 | 3.620 | 1 | 0.068 | 1.77 | 1.85 |
| Ba1–Se12 | 3.625 | 1 | 0.066 | 1.78 | 1.85 |
| Pb2–Se7 | 3.664 | 1 | 0.063 | 1.80 | 1.87 |
| Pb1–Se9 | 3.770 | 1 | 0.051 | 1.85 | 1.92 |
| Sr2–Se4 | 3.530 | 1 | 0.055 | 1.62 | 1.91 |
| Sr1–Se1 | 3.603 | 1 | 0.048 | 1.66 | 1.95 |
| Sr4–Se5 | 3.631 | 1 | 0.046 | 1.67 | 1.96 |
| Sr3–Se10 | 3.641 | 1 | 0.045 | 1.67 | 1.97 |

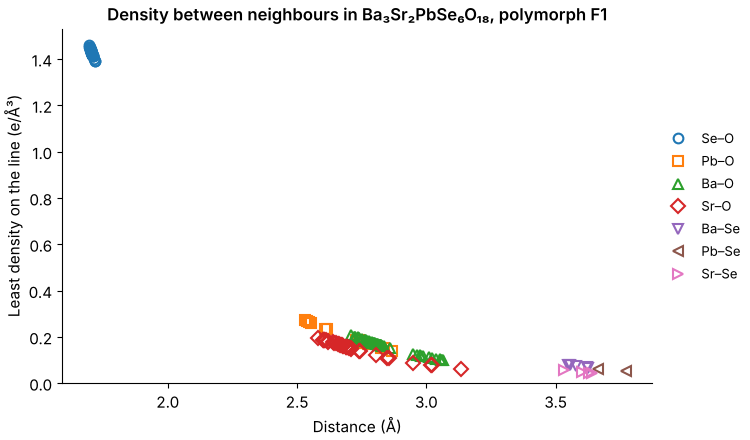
Ordering F1-209 (P1). The least electron density on the straight line between each pair of neighbours, against their distance.

This is the density in e/Å³ along the densest contact of each pair of elements, against the share of the way from the first atom to the second.

| Share | Se–O, 1.69 Å | Pb–O, 2.53 Å | Ba–O, 2.71 Å | Sr–O, 2.58 Å | Ba–Se, 3.55 Å | Pb–Se, 3.66 Å | Sr–Se, 3.53 Å |
| --- | --- | --- | --- | --- | --- | --- | --- |
| 0.15 | 76.8 | 30.3 | 25.6 | 14.4 | 7.73 | 10.2 | 4.27 |
| 0.20 | 33.4 | 13.4 | 7.11 | 4.57 | 2.43 | 3.16 | 2.16 |
| 0.25 | 12.7 | 6.02 | 2.8 | 2.71 | 1.27 | 1.1 | 1 |
| 0.30 | 5.13 | 2.68 | 1.62 | 1.63 | 0.657 | 0.46 | 0.418 |
| 0.35 | 2.56 | 1.27 | 1 | 0.905 | 0.317 | 0.214 | 0.171 |
| 0.40 | 1.73 | 0.664 | 0.601 | 0.49 | 0.155 | 0.112 | 0.0799 |
| 0.45 | 1.49 | 0.396 | 0.359 | 0.281 | 0.0904 | 0.0706 | 0.0554 |
| 0.50 | 1.48 | 0.288 | 0.238 | 0.203 | 0.0799 | 0.0633 | 0.0638 |
| 0.55 | 1.61 | 0.28 | 0.207 | 0.21 | 0.107 | 0.0838 | 0.0985 |
| 0.60 | 1.9 | 0.358 | 0.258 | 0.295 | 0.175 | 0.139 | 0.17 |
| 0.65 | 2.35 | 0.545 | 0.405 | 0.482 | 0.305 | 0.252 | 0.302 |
| 0.70 | 3.02 | 0.928 | 0.718 | 0.853 | 0.533 | 0.46 | 0.534 |
| 0.75 | 3.95 | 1.66 | 1.36 | 1.57 | 0.901 | 0.814 | 0.907 |
| 0.80 | 5.08 | 2.97 | 2.57 | 2.86 | 1.53 | 1.41 | 1.56 |
| 0.85 | 6.88 | 5.05 | 4.66 | 4.96 | 4.2 | 3.65 | 4.32 |

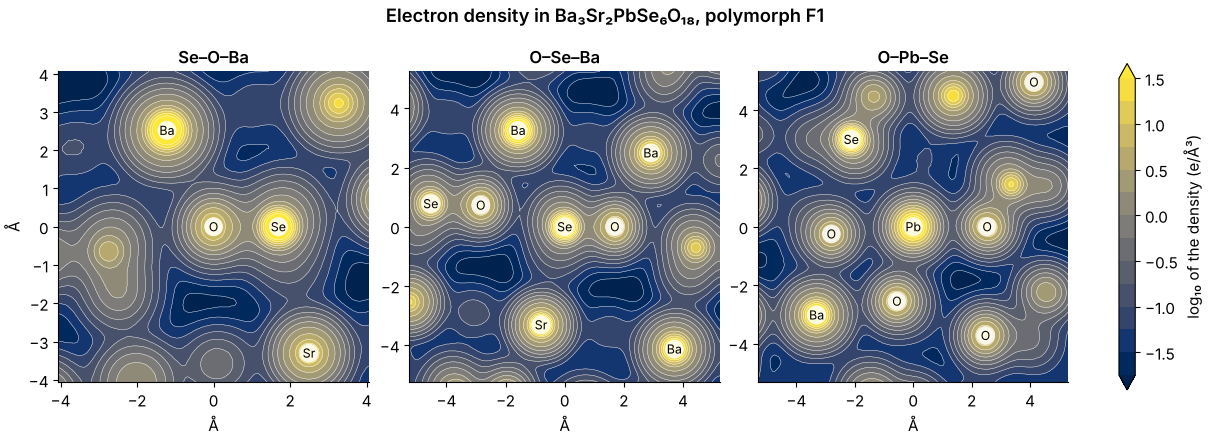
Ordering F1-209 (P1). The density of all electrons in planes through Se–O–Ba, O–Se–Ba and O–Pb–Se, with contours a quarter of a decade apart. Atoms within 0.35 Å of a plane are labelled.

The electron localisation function, ELF, is near 1 where electrons pair, 0.5 in a uniform gas, and near 0 between closed shells. It was found from the smooth valence orbitals on a grid of 54×64×70 points, so it is only qualitative near a nucleus, and means nothing inside the cores. These are its values along the same lines.

| Share | Se–O | Pb–O | Ba–O | Sr–O | Ba–Se | Pb–Se | Sr–Se |
| --- | --- | --- | --- | --- | --- | --- | --- |
| 0.25 | 0.61 | 0.16 | 0.88 | 0.89 | 0.91 | 0.43 | 0.86 |
| 0.30 | 0.67 | 0.25 | 0.90 | 0.88 | 0.86 | 0.46 | 0.71 |
| 0.35 | 0.71 | 0.36 | 0.88 | 0.81 | 0.70 | 0.38 | 0.30 |
| 0.40 | 0.74 | 0.37 | 0.75 | 0.53 | 0.28 | 0.21 | 0.05 |
| 0.45 | 0.75 | 0.23 | 0.46 | 0.22 | 0.06 | 0.07 | 0.02 |
| 0.50 | 0.76 | 0.13 | 0.13 | 0.05 | 0.06 | 0.06 | 0.08 |
| 0.55 | 0.77 | 0.16 | 0.09 | 0.11 | 0.31 | 0.21 | 0.47 |
| 0.60 | 0.78 | 0.36 | 0.22 | 0.38 | 0.82 | 0.69 | 0.86 |
| 0.65 | 0.78 | 0.65 | 0.55 | 0.68 | 0.95 | 0.93 | 0.96 |
| 0.70 | 0.74 | 0.81 | 0.80 | 0.84 | 0.98 | 0.97 | 0.98 |
| 0.75 | 0.67 | 0.86 | 0.87 | 0.87 | 0.98 | 0.98 | 0.98 |

| Pair | Mean ELF where the density is least |
| --- | --- |
| Se–O | 0.76 |
| Pb–O | 0.11 |
| Ba–O | 0.07 |
| Sr–O | 0.05 |
| Ba–Se | 0.05 |
| Pb–Se | 0.04 |
| Sr–Se | 0.02 |

Its maxima above 0.6 that lie over 0.45 Å from every nucleus mark bonding pairs, lone pairs, or the closed outer shell of an anion or a cation. One this close to a heavy atom can lie inside its core. In a void with almost no density the function is unreliable. Those over 0.5 Å beyond the nearest atom's covalent radius aren't listed. This is the highest beside each site.

| Nearest site | ELF | Fractional position | Distance (Å) | Next nearest | Its distance (Å) |
| --- | --- | --- | --- | --- | --- |
| Se8 | 0.98 | 0.907 0.109 0.043 | 0.84 | O20 | 2.19 |
| Se1 | 0.98 | 0.926 0.547 0.114 | 0.89 | O12 | 2.21 |
| Se11 | 0.98 | 0.759 0.219 0.286 | 0.88 | O4 | 2.23 |
| Se4 | 0.98 | 0.574 0.453 0.386 | 0.86 | O1 | 2.20 |
| Se5 | 0.98 | 0.259 0.219 0.786 | 0.91 | O19 | 2.25 |
| Se10 | 0.98 | 0.407 0.109 0.543 | 0.88 | O33 | 2.20 |
| Se6 | 0.98 | 0.074 0.438 0.871 | 0.89 | O15 | 2.20 |
| Se7 | 0.98 | 0.426 0.547 0.614 | 0.88 | O14 | 2.20 |
| Se3 | 0.98 | 0.093 0.891 0.957 | 0.81 | O5 | 2.14 |
| Se9 | 0.98 | 0.593 0.891 0.457 | 0.89 | O35 | 2.21 |
| Se2 | 0.98 | 0.741 0.781 0.214 | 0.92 | O6 | 2.22 |
| Se12 | 0.98 | 0.241 0.766 0.700 | 0.86 | O32 | 2.17 |
| Ba1 | 0.91 | 0.537 0.938 0.843 | 0.81 | O17 | 2.34 |
| Ba4 | 0.91 | 0.815 0.734 0.814 | 0.83 | O25 | 2.22 |
| Ba6 | 0.91 | 0.185 0.266 0.186 | 0.84 | O26 | 2.20 |
| Ba5 | 0.91 | 0.019 0.922 0.343 | 0.82 | O7 | 2.27 |
| Ba2 | 0.91 | 0.352 0.594 0.014 | 0.83 | O11 | 2.24 |
| Ba3 | 0.91 | 0.481 0.078 0.157 | 0.84 | O8 | 2.24 |
| Sr3 | 0.89 | 0.704 0.281 0.671 | 0.69 | O18 | 2.27 |
| Sr2 | 0.89 | 0.852 0.609 0.514 | 0.72 | O14 | 2.22 |
| Sr1 | 0.89 | 0.611 0.312 0.043 | 0.69 | O13 | 2.06 |
| Sr4 | 0.89 | 0.926 0.000 0.714 | 0.70 | O20 | 2.05 |
| O7 | 0.88 | 0.963 0.672 0.329 | 0.63 | Se1 | 1.96 |
| O29 | 0.88 | 0.796 0.359 0.486 | 0.62 | Se11 | 1.94 |
| O16 | 0.88 | 0.148 0.047 0.857 | 0.62 | Se3 | 1.98 |
| O6 | 0.88 | 0.500 0.828 0.229 | 0.60 | Se2 | 1.94 |
| O25 | 0.88 | 0.000 0.844 0.700 | 0.60 | Se12 | 1.95 |
| O4 | 0.88 | 0.815 0.375 0.186 | 0.64 | Se11 | 1.98 |
| O11 | 0.88 | 0.167 0.500 0.157 | 0.60 | Se1 | 1.94 |
| O8 | 0.88 | 0.519 0.328 0.171 | 0.60 | Se4 | 1.97 |
| O22 | 0.88 | 0.167 0.609 0.786 | 0.59 | Se12 | 1.93 |
| O34 | 0.88 | 0.407 0.234 0.400 | 0.60 | Se4 | 1.96 |
| O31 | 0.88 | 0.667 0.031 0.671 | 0.59 | Se9 | 2.00 |
| O26 | 0.88 | 0.000 0.172 0.329 | 0.62 | Se11 | 1.96 |
| O20 | 0.88 | 0.870 0.984 0.843 | 0.58 | Se8 | 1.93 |
| O21 | 0.88 | 0.981 0.234 0.686 | 0.61 | Se6 | 1.97 |
| O35 | 0.88 | 0.833 0.828 0.486 | 0.60 | Se9 | 2.01 |
| O15 | 0.88 | 0.019 0.266 0.943 | 0.58 | Se6 | 1.93 |
| O1 | 0.88 | 0.278 0.422 0.314 | 0.59 | Se4 | 2.02 |
| O3 | 0.88 | 0.574 0.562 0.243 | 0.60 | Se2 | 1.94 |
| O33 | 0.88 | 0.352 0.969 0.343 | 0.56 | Se10 | 1.98 |
| O23 | 0.88 | 0.519 0.172 0.771 | 0.59 | Se5 | 2.01 |
| O14 | 0.88 | 0.667 0.484 0.614 | 0.64 | Se7 | 2.03 |
| O36 | 0.88 | 0.667 0.062 0.371 | 0.57 | Se9 | 1.99 |
| O2 | 0.88 | 0.333 0.828 0.943 | 0.60 | Se3 | 1.96 |
| O27 | 0.88 | 0.204 0.922 0.586 | 0.60 | Se10 | 1.96 |
| O9 | 0.88 | 0.704 0.625 0.014 | 0.61 | Se2 | 1.98 |
| O32 | 0.88 | 0.074 0.625 0.500 | 0.57 | Se12 | 1.97 |
| O12 | 0.88 | 0.000 0.703 0.029 | 0.61 | Se1 | 1.92 |
| O17 | 0.88 | 0.481 0.688 0.829 | 0.59 | Se7 | 2.02 |
| O19 | 0.88 | 0.315 0.344 0.986 | 0.60 | Se5 | 1.90 |
| O10 | 0.88 | 0.833 0.953 0.129 | 0.61 | Se8 | 1.92 |
| O5 | 0.88 | 0.130 0.031 0.157 | 0.60 | Se3 | 2.03 |
| O13 | 0.88 | 0.667 0.172 0.000 | 0.62 | Se8 | 1.98 |
| O30 | 0.88 | 0.111 0.109 0.571 | 0.64 | Se10 | 2.00 |
| O24 | 0.88 | 0.407 0.453 0.771 | 0.62 | Se5 | 2.02 |
| O18 | 0.88 | 0.815 0.484 0.843 | 0.56 | Se6 | 1.97 |
| O28 | 0.88 | 0.574 0.781 0.600 | 0.62 | Se7 | 2.05 |

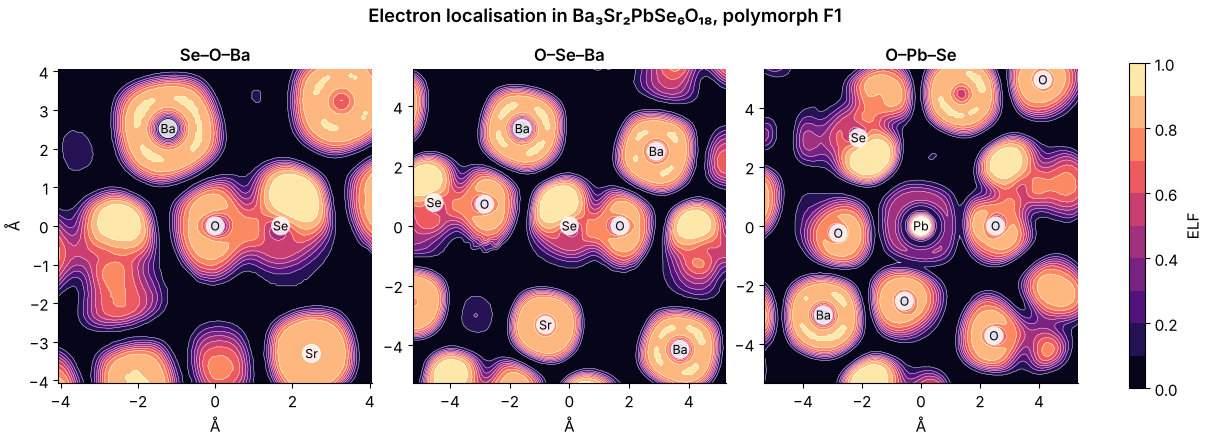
Ordering F1-209 (P1). The electron localisation function of the valence electrons in planes through Se–O–Ba, O–Se–Ba and O–Pb–Se. Atoms within 0.35 Å of a plane are labelled, and values inside their cores mean nothing. Any specks or ragged edges where the density is low are numerical noise.

VASP averages an electron's electrostatic energy in the smooth density over a small sphere round each nucleus. Between atoms of one element, a lower energy tends to bind the core electrons more tightly. It isn't a core level, which also feels exchange and correlation, and the true shape of the atom's own shells inside its sphere. So calculated core levels can split by more or less. These are VASP's values in eV, with the atoms in order of atomic number.

```
 average (electrostatic) potential at core
       1-120.0816       2-120.0109       3-119.8778       4-119.9145       5-120.0105
       6-119.9622       7-120.0732       8-119.9349       9-119.9338      10-119.9058
      11-120.1521      12-119.9587      13-119.9768      14-119.9480      15-119.9593
      16-119.9254      17-119.9431      18-120.0410      19-119.9691      20-119.9532
      21-120.1592      22-119.9260      23-119.9364      24-119.9220      25-119.9590
      26-120.0897      27-119.8953      28-119.9043      29-120.0566      30-120.0743
      31-119.9070      32-120.1074      33-119.9692      34-119.8743      35-119.9207
      36-119.8678      37 -61.1687      38 -61.0512      39 -61.1405      40 -61.0463
      41 -61.0638      42 -61.1841      43 -61.0373      44 -61.1024      45 -61.0220
      46 -61.0920      47 -61.1204      48 -61.1107      49 -60.4975      50 -60.3858
      51 -60.5669      52 -60.4449      53 -87.1251      54 -87.1624      55 -87.1957
      56 -87.1935      57 -87.1157      58 -87.0861      59 -56.9992      60 -56.9528
```

| Site | Energy at the core (eV) | Below the element's mean (eV) | Madelung potential of the Bader charges (V) | Of the nominal charges (V) |
| --- | --- | --- | --- | --- |
| Ba1 | -87.125 | -0.02 | -14.54 | -19.26 |
| Ba2 | -87.162 | +0.02 | -14.59 | -19.38 |
| Ba3 | -87.196 | +0.05 | -14.55 | -19.34 |
| Ba4 | -87.194 | +0.05 | -14.47 | -19.31 |
| Ba5 | -87.116 | -0.03 | -14.64 | -19.46 |
| Ba6 | -87.086 | -0.06 | -14.77 | -19.71 |
| Sr1 | -60.498 | +0.02 | -16.04 | -21.49 |
| Sr2 | -60.386 | -0.09 | -16.08 | -21.48 |
| Sr3 | -60.567 | +0.09 | -15.85 | -21.08 |
| Sr4 | -60.445 | -0.03 | -16.11 | -21.60 |
| Pb1 | -56.999 | +0.02 | -14.49 | -20.61 |
| Pb2 | -56.953 | -0.02 | -14.58 | -20.76 |
| Se1 | -61.169 | +0.07 | -21.58 | -41.12 |
| Se2 | -61.051 | -0.04 | -21.43 | -40.94 |
| Se3 | -61.141 | +0.05 | -21.34 | -40.75 |
| Se4 | -61.046 | -0.05 | -21.68 | -41.11 |
| Se5 | -61.064 | -0.03 | -21.44 | -40.92 |
| Se6 | -61.184 | +0.09 | -21.42 | -41.13 |
| Se7 | -61.037 | -0.06 | -21.51 | -40.63 |
| Se8 | -61.102 | +0.01 | -21.51 | -41.09 |
| Se9 | -61.022 | -0.07 | -21.61 | -41.02 |
| Se10 | -61.092 | 0.00 | -21.31 | -40.64 |
| Se11 | -61.120 | +0.03 | -21.56 | -41.14 |
| Se12 | -61.111 | +0.02 | -21.37 | -40.85 |
| O1 | -120.082 | +0.11 | +12.13 | +22.11 |
| O2 | -120.011 | +0.04 | +13.02 | +22.49 |
| O3 | -119.878 | -0.10 | +13.78 | +25.53 |
| O4 | -119.915 | -0.06 | +13.91 | +25.49 |
| O5 | -120.010 | +0.04 | +12.99 | +22.51 |
| O6 | -119.962 | -0.01 | +12.41 | +22.21 |
| O7 | -120.073 | +0.10 | +12.37 | +21.86 |
| O8 | -119.935 | -0.04 | +12.68 | +21.88 |
| O9 | -119.934 | -0.04 | +12.82 | +22.11 |
| O10 | -119.906 | -0.07 | +14.04 | +25.34 |
| O11 | -120.152 | +0.18 | +12.50 | +21.92 |
| O12 | -119.959 | -0.02 | +14.13 | +25.59 |
| O13 | -119.977 | 0.00 | +12.81 | +21.97 |
| O14 | -119.948 | -0.03 | +12.94 | +22.15 |
| O15 | -119.959 | -0.02 | +13.78 | +25.12 |
| O16 | -119.925 | -0.05 | +13.96 | +25.39 |
| O17 | -119.943 | -0.03 | +12.94 | +22.38 |
| O18 | -120.041 | +0.07 | +12.66 | +21.71 |
| O19 | -119.969 | -0.01 | +12.79 | +21.88 |
| O20 | -119.953 | -0.02 | +12.66 | +21.91 |
| O21 | -120.159 | +0.18 | +12.21 | +21.38 |
| O22 | -119.926 | -0.05 | +13.96 | +25.71 |
| O23 | -119.936 | -0.04 | +12.64 | +21.81 |
| O24 | -119.922 | -0.05 | +13.75 | +25.78 |
| O25 | -119.959 | -0.02 | +12.68 | +21.64 |
| O26 | -120.090 | +0.11 | +12.38 | +21.84 |
| O27 | -119.895 | -0.08 | +13.96 | +25.77 |
| O28 | -119.904 | -0.07 | +13.88 | +25.77 |
| O29 | -120.057 | +0.08 | +12.37 | +21.80 |
| O30 | -120.074 | +0.10 | +12.39 | +21.91 |
| O31 | -119.907 | -0.07 | +12.59 | +21.54 |
| O32 | -120.107 | +0.13 | +12.06 | +21.80 |
| O33 | -119.969 | -0.01 | +12.41 | +22.27 |
| O34 | -119.874 | -0.10 | +13.88 | +25.56 |
| O35 | -119.921 | -0.05 | +12.71 | +21.70 |
| O36 | -119.868 | -0.11 | +14.04 | +25.34 |

The Madelung potentials are Ewald sums over point charges at the other nuclei. A higher one binds electrons more tightly, but it leaves out the atom's own charge and the shapes of its neighbours, so it need not follow small shifts. Their energy, E = ½ Σ qV, is -11.24 eV per atom with the Bader charges and -34.32 with the nominal ones.

### Means over the orderings

The weights are scaled to add to one: 0.452, 0.309 and 0.239. The spread is the weighted standard deviation.

| Element | Bader charge (e) | Spread between orderings (e) | Volume (Å³) |
| --- | --- | --- | --- |
| Ba | +1.654 | 0.000 | 23.42 |
| Sr | +1.687 | 0.001 | 17.15 |
| Pb | +1.491 | 0.001 | 21.53 |
| Se | +1.922 | 0.001 | 13.97 |
| O | -1.187 | 0.000 | 15.31 |

| Pair | Distance (Å) | Least density (e/Å³) | Orderings that have it |
| --- | --- | --- | --- |
| Se–O | 1.705 | 1.428 | F1-1 (P1), F1-24 (P1) and F1-209 (P1) |
| Pb–O | 2.691 | 0.205 | F1-1 (P1), F1-24 (P1) and F1-209 (P1) |
| Ba–O | 2.842 | 0.160 | F1-1 (P1), F1-24 (P1) and F1-209 (P1) |
| Sr–O | 2.705 | 0.156 | F1-1 (P1), F1-24 (P1) and F1-209 (P1) |
| Ba–Se | 3.581 | 0.074 | F1-1 (P1), F1-24 (P1) and F1-209 (P1) |
| Pb–Se | 3.695 | 0.059 | F1-1 (P1), F1-24 (P1) and F1-209 (P1) |
| Sr–Se | 3.599 | 0.048 | F1-1 (P1), F1-24 (P1) and F1-209 (P1) |

## Elastic constants of Ba3Sr2PbSe6O18, polymorph F1

The elastic tensor says how hard the crystal is to deform in each way, and so whether it is mechanically stable, how stiff a polycrystal or a film of it would be, and how fast sound travels in it. It is found here by straining the cell a little, relaxing the atoms and reading the stress.

This polymorph has several orderings, and the values are for one of them: F1-1, 60 atoms in P1, standing for 42% of the weight at 300 K.

### The set-up

The calculations are in VASP, with the projector augmented-wave method, plane waves up to 600 eV and r²SCAN+rVV10. The cell has 60 atoms, and its k-mesh is 2×2×2, centred on Γ. There is no spin polarisation or spin–orbit coupling. Every distorted cell keeps that mesh and the same Fourier grids, of which the finer is 128×160×160, so that the errors of the grids cancel between cells. VASP calculates one fixed geometry at a time, which is called a point, and a quasi-Newton optimiser outside it moves the atoms between points, with a first guess at the curvatures that it corrects as it goes. The first point of a run starts from rough orbitals in PBE.

These settings move the minimum a little, so the cell was relaxed again, from where an earlier relaxation had ended, and then the atoms alone. The points' volumes were 970.28, 950.99, 970.30, 970.35, 969.57, 970.14, 970.14, 970.14, 970.14, 970.14, 970.14, 970.14, 970.14, 970.14 and 970.14 Å³. The second is a deliberate change, which tests the stress against the energy. A soft crystal's stress depends strongly on where its atoms sit, so the limit on forces is 3 meV/Å, or 6 after eight points. VASP's input for the last of these points was:

```
ENCUT = 600
PREC = Normal
LASPH = True
GGA_COMPAT = False
LMAXMIX = 6
LREAL = False
ISIF = 2
ALGO = Normal
EDIFF = 3e-06
NELM = 100
NELMIN = 14
NBANDS = 264
ISMEAR = 0
SIGMA = 0.03
NGXF = 128
NGYF = 160
NGZF = 160
NGX = 54
NGY = 72
NGZ = 72
AMIX = 0.4
AMIX_MAG = 0.6
BMIX_MAG = 0.3
AMIN = 0.1
METAGGA = R2SCAN
LUSE_VDW = True
IVDW_NL = 2
BPARAM = 11.95
CPARAM = 0.0093
```

At the first point the electrons settled in these cycles, whose columns are the step, the energy in eV, its change, the change of the band energy, the number of evaluations, and the residuals of the orbitals and of the density:

```
DAV:   1    -0.848370775184E+03   -0.84837E+03   -0.99786E+00  6720   0.141E+01    0.183E+01
DAV:   2    -0.848377291434E+03   -0.65162E-02   -0.12086E+00  7230   0.489E+00    0.109E+01
DAV:   3    -0.848349422724E+03    0.27869E-01   -0.44402E-01  7800   0.369E+00    0.225E+00
DAV:   4    -0.848332499865E+03    0.16923E-01   -0.12744E-01  6450   0.178E+00    0.693E-01
DAV:   5    -0.848332189212E+03    0.31065E-03   -0.47360E-02  7965   0.740E-01    0.349E-01
DAV:   6    -0.848331568045E+03    0.62117E-03   -0.39280E-03  7890   0.350E-01    0.296E-01
DAV:   7    -0.848331545349E+03    0.22696E-04   -0.23006E-03  7905   0.231E-01    0.101E-01
DAV:   8    -0.848331390386E+03    0.15496E-03   -0.67626E-04  7065   0.163E-01    0.408E-02
DAV:   9    -0.848331400286E+03   -0.99002E-05   -0.33884E-04  7815   0.558E-02    0.218E-02
DAV:  10    -0.848331392209E+03    0.80774E-05   -0.27023E-05  6285   0.370E-02    0.234E-02
DAV:  11    -0.848331391582E+03    0.62720E-06   -0.18929E-05  5610   0.165E-02
```

For each point the next listing has VASP's last cycle, its energy in eV and its stress, and then the largest force. The stress is in kbar, in the order xx, yy, zz, xy, yz, zx, and is positive in compression. Below, stresses are multiplied by −0.1, to be in GPa and positive in tension, and are put in the order xx, yy, zz, yz, xz, xy.

```
point 1
DAV:  11    -0.848331391582E+03    0.62720E-06   -0.18929E-05  5610   0.165E-02
   1 F= -.84833139E+03 E0= -.84833139E+03  d E =-.596040E-14
  in kB      -1.52751    -1.47223    -1.42068     0.11767    -0.05087    -0.00900
  largest force 16.8 meV/Å
point 2
DAV:   9    -0.848261226108E+03   -0.23861E-05   -0.22376E-05  6315   0.188E-02
   1 F= -.84826123E+03 E0= -.84826123E+03  d E =-.758435-125
  in kB       9.98365     9.92580    10.08694     0.07035    -0.02416    -0.01590
  largest force 26.5 meV/Å
point 3
DAV:  10    -0.848331529139E+03    0.26275E-05   -0.48035E-06  3615   0.108E-02
   1 F= -.84833153E+03 E0= -.84833153E+03  d E =-.849389E-75
  in kB      -1.52984    -1.60255    -1.62362    -0.01226     0.01193     0.01577
  largest force 20.0 meV/Å
point 4
DAV:   7    -0.848332445400E+03   -0.10109E-05   -0.26760E-05  6120   0.359E-02
   1 F= -.84833245E+03 E0= -.84833245E+03  d E =-.125577E-69
  in kB      -1.72000    -1.71232    -1.69104    -0.02606     0.00785    -0.00497
  largest force 7.6 meV/Å
point 5
DAV:  11    -0.848327486451E+03    0.73829E-06   -0.12340E-06  3510   0.113E-02
   1 F= -.84832749E+03 E0= -.84832749E+03  d E =-.246593E-69
  in kB      -1.26716    -1.31092    -1.33254     0.07329     0.09129     0.00457
  largest force 39.6 meV/Å
point 6
DAV:   9    -0.848332372963E+03    0.20319E-05   -0.19400E-05  6015   0.235E-02
   1 F= -.84833237E+03 E0= -.84833237E+03  d E =-.148225E-64
  in kB      -1.49336    -1.44839    -1.45035     0.00414    -0.00779    -0.00925
  largest force 11.8 meV/Å
point 7
DAV:   5    -0.848332372883E+03   -0.44594E-07   -0.33864E-07  2940   0.294E-03
   1 F= -.84833237E+03 E0= -.84833237E+03  d E =-.665836E-63
  in kB      -1.53233    -1.48835    -1.48828     0.00031    -0.00930    -0.01117
  largest force 12.7 meV/Å
point 8
DAV:   8    -0.848332261716E+03   -0.84965E-07   -0.27297E-05  6165   0.202E-02
   1 F= -.84833226E+03 E0= -.84833226E+03  d E =-.325768E-62
  in kB      -1.65203    -1.45925    -1.62754    -0.01354     0.02587     0.01910
  largest force 14.4 meV/Å
point 9
DAV:   7    -0.848332715852E+03    0.10203E-05   -0.54444E-06  3990   0.205E-02
   1 F= -.84833272E+03 E0= -.84833272E+03  d E =-.933695E-61
  in kB      -1.66811    -1.48401    -1.59362    -0.02298     0.03554     0.01196
  largest force 6.4 meV/Å
point 10
DAV:  10    -0.848321633808E+03   -0.96620E-06   -0.10839E-05  4770   0.128E-02
   1 F= -.84832163E+03 E0= -.84832163E+03  d E =-.537711E-60
  in kB      -1.89652    -1.61957    -1.52967     0.11972     0.21316     0.06229
  largest force 101.7 meV/Å
point 11
DAV:  14    -0.848332606872E+03   -0.64221E-07   -0.30045E-07  3210   0.312E-03
   1 F= -.84833261E+03 E0= -.84833261E+03  d E =-.221452E-59
  in kB      -1.60438    -1.46765    -1.53128    -0.00699     0.01145     0.00527
  largest force 7.9 meV/Å
point 12
DAV:  14    -0.848332722966E+03   -0.77998E-08   -0.94787E-08  2700   0.182E-03
   1 F= -.84833272E+03 E0= -.84833272E+03  d E =-.308340E-59
  in kB      -1.63743    -1.46978    -1.55471    -0.00793     0.02978     0.01434
  largest force 3.8 meV/Å
point 13
DAV:  14    -0.848332758060E+03   -0.46166E-08   -0.63826E-08  2550   0.142E-03
   1 F= -.84833276E+03 E0= -.84833276E+03  d E =-.500565E-59
  in kB      -1.61574    -1.48247    -1.58768    -0.01008     0.02006     0.01466
  largest force 4.4 meV/Å
point 14
DAV:  14    -0.848332775864E+03   -0.38453E-08   -0.62532E-08  2520   0.156E-03
   1 F= -.84833278E+03 E0= -.84833278E+03  d E =-.641868E-59
  in kB      -1.62528    -1.46601    -1.57300    -0.01266     0.02119     0.01722
  largest force 1.9 meV/Å
point 15
DAV:  14    -0.848332775879E+03   -0.79672E-09   -0.25856E-09  2520   0.333E-04
   1 F= -.84833278E+03 E0= -.84833278E+03  d E =-.781280E-59
  in kB      -1.62509    -1.46585    -1.57268    -0.01264     0.02120     0.01721
  largest force 2.1 meV/Å
```

The last point's cell, and its atoms' positions in Å and forces in eV/Å, follow. The atoms are in the order 36 O, 12 Se, 4 Sr, 6 Ba and 2 Pb.

```
  volume of cell :      970.14
      direct lattice vectors                 reciprocal lattice vectors
     8.669298046  0.001186179 -0.000303635     0.115347680  0.016640643  0.010383231
    -1.526492075 10.581683361 -0.000837193    -0.000011876  0.094503592  0.030121127
    -0.465686318 -3.370789921 10.575508213     0.000003311  0.000007959  0.094560786

 POSITION                                       TOTAL-FORCE (eV/Angst)
 -----------------------------------------------------------------------------------
      1.89839      3.61657      3.70361         0.000261     -0.000322     -0.000582
      1.24551      6.13890     10.25389        -0.000252      0.000344     -0.000189
      4.39066      5.49249      2.88179        -0.000233      0.001994     -0.000438
      6.78178      3.43419      2.43346         0.000073     -0.000749      0.000223
      1.53035      0.07183      1.34150         0.000182     -0.000206     -0.000113
      2.89677      7.51634      2.07292         0.001178     -0.000157     -0.000363
     -1.01947      6.43007      3.21085         0.000248     -0.000161      0.000044
      3.57681      2.48497      2.04017         0.000850      0.000113      0.000412
      4.59344      6.36717      0.39600        -0.000118     -0.000478      0.001372
      5.27913      9.63896      0.92937         0.000002     -0.000144      0.000157
      0.68316      5.30932      1.56671        -0.000016     -0.000087     -0.000322
     -0.68766      7.42649      0.78498        -0.000119      0.000014      0.000145
      5.44949      1.19659      0.18277        -0.000135     -0.000245     -0.000317
      4.76429      3.77694      6.71074         0.000076      0.000324     -0.000240
      7.37048     -0.25369      9.92803        -0.000680      0.000251      0.000314
      1.35672     -2.40272      9.42041        -0.000540     -0.000032      0.000479
      3.06286      4.94239      8.37149        -0.000076     -0.000726     -0.000318
      5.95000      1.78821      9.10373         0.000030      0.000198     -0.000241
      2.08736      0.66892     10.27844         0.000298     -0.000368     -0.000231
      5.10624      7.26161      9.07854         0.000456     -0.000109      0.000200
      7.65331      0.64855      7.43406         0.000142     -0.000282      0.000417
     -0.32551      3.87467      7.99552        -0.000165     -0.000028      0.000195
      3.73495     -0.47460      8.59695        -0.000221     -0.000042     -0.000393
      2.37660      1.66402      7.85199         0.000007     -0.000123     -0.000093
      6.97355      5.99225      7.20908        -0.000429      0.000119     -0.000149
     -0.37698      1.36934      3.20887        -0.000558      0.000526      0.000240
      0.88607      7.86082      6.33901        -0.000067      0.000472     -0.000465
      3.28361      5.79576      5.87604        -0.000378      0.000170      0.000763
      6.61449      2.51906      4.89258        -0.000202      0.000112     -0.000520
      0.89513     -0.65627      5.57464         0.000337     -0.000057     -0.000061
      5.60943     -1.76929      6.74077         0.000411     -0.000036      0.000163
      0.00937      4.86800      5.56923         0.000010     -0.000013      0.000022
      1.04302      8.78263      3.88274        -0.000089      0.000105      0.000276
      3.23357      1.45983      4.45463         0.000028      0.000282      0.000013
      5.75882      7.68403      5.07173        -0.000176      0.000019     -0.000526
      5.94909     -0.74050      4.32685        -0.000134      0.000374      0.000118
     -0.91186      5.93459      1.58734         0.000003     -0.000184     -0.000065
      4.49746      6.93518      2.00172        -0.001324     -0.001194      0.000469
     -0.35011      6.74382     10.30600         0.000011      0.000265      0.000409
      3.47251      2.96176      3.67373        -0.000775      0.000147      0.000042
      2.15650      0.16208      8.64214         0.000136      0.000125      0.000176
      7.54555      1.18458      9.04578         0.000030     -0.000072      0.000014
      3.16479      4.36281      6.77040         0.000181      0.000319      0.000294
      7.02758      0.55875      0.13976         0.000003      0.000001     -0.000185
      4.18478      8.33816      5.10511         0.000313     -0.000144     -0.000319
      2.48909     -1.25145      5.49822        -0.000075     -0.000380      0.000092
      6.69876      1.96783      3.27951         0.000262      0.000453     -0.000099
     -0.10062      5.36584      7.19183         0.001020     -0.000331     -0.000289
      1.55796      6.17980      3.95271        -0.000625     -0.000153     -0.000160
      2.51672      7.54983      8.38192        -0.000313      0.000026      0.000207
      5.13979      3.75497      0.40165         0.000180      0.000240      0.000550
      6.09683      5.12085      4.82619         0.000510     -0.000308     -0.000636
      1.49498      3.41580     10.10115        -0.000078     -0.000341     -0.000008
      4.15580     -0.29248      2.19738         0.000269      0.000070     -0.000120
      5.02938      1.01032      6.58245        -0.000018      0.000067      0.000041
      5.69773      4.51526      9.25078         0.000189      0.000102     -0.000147
     -1.59896      9.19756      3.05831        -0.000058      0.000142     -0.000206
      0.58830      2.10117      5.72067        -0.000054      0.000260      0.000167
      1.02554      2.80510      1.31258         0.000074     -0.000143     -0.000117
      8.15675     -2.08451      7.46883         0.000134     -0.000023     -0.000102
 -----------------------------------------------------------------------------------
    total drift:                                0.002191     -0.001824      0.003227
```

This is the unstrained structure of polymorph F1. Reduced by its symmetry, with the conventional cell in Å and degrees and one atom of each site, it is:

```
P1; a 8.669, b 10.691, c 11.109, α 107.1, β 92.4, γ 98.2
Ba 0.334 0.627 0.955
Ba 0.497 0.038 0.208
Ba 0.665 0.294 0.622
Ba 0.828 0.705 0.875
Ba 0.000 0.961 0.289
Ba 0.162 0.371 0.541
Sr 0.324 0.703 0.374
Sr 0.503 0.966 0.793
Sr 0.660 0.367 0.038
Sr 0.839 0.629 0.456
Pb 0.179 0.305 0.124
Pb 0.984 0.028 0.706
Se 0.010 0.609 0.150
Se 0.655 0.716 0.189
Se 0.179 0.948 0.975
Se 0.488 0.391 0.347
Se 0.341 0.276 0.817
Se 0.984 0.384 0.855
Se 0.508 0.616 0.640
Se 0.821 0.057 0.013
Se 0.674 0.942 0.483
Se 0.323 0.047 0.520
Se 0.839 0.285 0.310
Se 0.152 0.724 0.680
O 0.318 0.453 0.350
O 0.352 0.889 0.970
O 0.628 0.606 0.273
O 0.865 0.398 0.230
O 0.192 0.047 0.127
O 0.481 0.773 0.196
O 0.023 0.704 0.304
O 0.475 0.296 0.193
O 0.640 0.614 0.038
O 0.779 0.939 0.088
O 0.183 0.549 0.148
O 0.052 0.725 0.074
O 0.650 0.119 0.017
O 0.682 0.559 0.635
O 0.949 0.275 0.939
O 0.214 0.057 0.891
O 0.522 0.719 0.792
O 0.811 0.443 0.861
O 0.359 0.373 0.972
O 0.804 0.960 0.859
O 0.971 0.285 0.703
O 0.110 0.607 0.756
O 0.512 0.214 0.813
O 0.383 0.394 0.743
O 0.979 0.783 0.682
O 0.013 0.226 0.303
O 0.299 0.934 0.599
O 0.536 0.725 0.556
O 0.856 0.385 0.463
O 0.150 0.106 0.527
O 0.688 0.036 0.637
O 0.140 0.628 0.527
O 0.307 0.947 0.367
O 0.444 0.272 0.421
O 0.845 0.879 0.480
O 0.719 0.060 0.409
Ba has 9 O at 2.74–3.03 Å; Sr has 8 or 9 O at 2.58–3.11 Å; Pb has 7 O at 2.54–2.78 Å; Se has 3 O at 1.69–1.71 Å.
```

Tensors and directions refer to the frame that has x along a and y in the plane of a and b. In it the conventional cell's vectors, in Å, are:

```
a = 8.6693 0.0012 -0.0003
b = -1.5265 10.5817 -0.0008
c = -0.4657 -3.3708 10.5755
```

### The strained cells

Hooke's law in Voigt's notation is σ = C ε, where the indices 1 to 6 stand for xx, yy, zz, yz, xz and xy, and a shear is the engineering strain, twice the tensor's entry. The symmetry of this cell leaves 21 independent constants. Each strain gives six stresses, and 6 strains fix them all. Each is taken with both signs, and half the difference of the two stresses is used, which cancels the stress at rest and the term of second order. In each run the first point has the atoms carried along by the strain, and the later ones relax them at a fixed cell. The last geometry is calculated again, from its own orbitals, since the stress settles later than the energy. The forces' change between such repeats is their noise, and can take them a little over the limit.

Strain 1 is ε₁ = 1%.

```
point 1
DAV:  11    -0.848277402320E+03    0.15181E-05   -0.20103E-05  5670   0.181E-02
   1 F= -.84827740E+03 E0= -.84827740E+03  d E =-.829701-119
  in kB     -19.33573    -7.02485    -6.88855     3.39817     0.32082     0.32122
  largest force 389.0 meV/Å
point 2
DAV:  10    -0.848309142726E+03   -0.21557E-06   -0.46888E-06  4035   0.941E-03
   1 F= -.84830914E+03 E0= -.84830914E+03  d E =-.263539E-68
  in kB      -8.01165    -5.97373    -6.40534     0.58554    -0.00808    -0.02315
  largest force 48.8 meV/Å
point 3
DAV:  10    -0.848308771095E+03   -0.13043E-05   -0.10314E-05  4950   0.119E-02
   1 F= -.84830877E+03 E0= -.84830877E+03  d E =-.727676E-56
  in kB      -7.88992    -5.05112    -5.94742     0.14623     0.22814     0.14941
  largest force 54.8 meV/Å
point 4
DAV:  10    -0.848310697484E+03   -0.52779E-06   -0.59038E-06  4365   0.981E-03
   1 F= -.84831070E+03 E0= -.84831070E+03  d E =-.450341E-49
  in kB      -8.38424    -5.54865    -6.32966     0.45113    -0.02259     0.02118
  largest force 11.6 meV/Å
point 5
DAV:  14    -0.848310850528E+03   -0.20009E-09   -0.96172E-08  2880   0.174E-03
   1 F= -.84831085E+03 E0= -.84831085E+03  d E =-.126229E-45
  in kB      -8.54644    -5.57503    -6.28644     0.49357     0.07629     0.05839
  largest force 4.3 meV/Å
point 6
DAV:  14    -0.848310889322E+03   -0.42601E-08   -0.73420E-08  2535   0.150E-03
   1 F= -.84831089E+03 E0= -.84831089E+03  d E =-.542637E-44
  in kB      -8.53871    -5.55008    -6.29819     0.47434     0.08677     0.06744
  largest force 1.8 meV/Å
point 7
DAV:  14    -0.848310889336E+03   -0.52751E-09   -0.24085E-09  2520   0.321E-04
   1 F= -.84831089E+03 E0= -.84831089E+03  d E =-.333016E-43
  in kB      -8.53920    -5.55046    -6.29874     0.47426     0.08677     0.06742
  largest force 1.8 meV/Å
```

The last point's cell, positions and forces are:

```
  volume of cell :      979.85
      direct lattice vectors                 reciprocal lattice vectors
     8.755991000  0.001186200 -0.000303600     0.114205624  0.016640643  0.010383231
    -1.541757000 10.581683400 -0.000837200    -0.000011758  0.094503592  0.030121127
    -0.470343200 -3.370789900 10.575508200     0.000003278  0.000007959  0.094560786

 POSITION                                       TOTAL-FORCE (eV/Angst)
 -----------------------------------------------------------------------------------
      1.92770      3.61407      3.70047        -0.000099      0.000292      0.000259
      1.24931      6.15360     10.24907         0.000667     -0.000010     -0.000370
      4.46168      5.48342      2.86985        -0.000103      0.001005     -0.001436
      6.83349      3.43604      2.43939        -0.000535      0.000462      0.000516
      1.55215      0.07032      1.34818         0.000026     -0.000476      0.000375
      2.93500      7.49887      2.07938         0.000394     -0.000483      0.000215
     -1.02638      6.43324      3.21169        -0.000006      0.000378     -0.000098
      3.61080      2.48092      2.03936        -0.000827     -0.000149      0.000139
      4.63331      6.37054      0.38781        -0.000031      0.000481      0.000288
      5.33536      9.63837      0.92848        -0.000413      0.000174      0.000082
      0.68207      5.31558      1.56866         0.000084     -0.000236     -0.000007
     -0.69995      7.42761      0.78360         0.000081     -0.000151     -0.000190
      5.51158      1.19167      0.17735        -0.000044      0.000351      0.000173
      4.80288      3.79490      6.70371        -0.000328      0.000444     -0.000156
      7.46505     -0.26227      9.91984         0.000682     -0.000896      0.000088
      1.34902     -2.39392      9.42906        -0.000450      0.000562     -0.000158
      3.09950      4.93772      8.38054         0.000156     -0.000346     -0.000332
      6.01794      1.77332      9.10814        -0.000781      0.000072      0.000432
      2.10854      0.66959     10.28064         0.000521      0.000344     -0.000030
      5.15741      7.26031      9.07626        -0.000644     -0.000385      0.000001
      7.72389      0.64992      7.42781        -0.000129      0.000618     -0.000405
     -0.32374      3.87359      7.99708        -0.000159      0.000184      0.000208
      3.76446     -0.47015      8.60134         0.000097     -0.000452     -0.000215
      2.39665      1.66448      7.85298         0.000476     -0.000192     -0.000022
      7.05139      5.98612      7.20690        -0.000029      0.000273      0.000071
     -0.38917      1.38021      3.20877         0.000791     -0.000110     -0.000376
      0.91114      7.85914      6.33282         0.000299     -0.000431     -0.000592
      3.28835      5.80620      5.88949         0.000164     -0.000991      0.001401
      6.68402      2.51644      4.89819         0.000549     -0.000555      0.000274
      0.91267     -0.66709      5.57464        -0.000641      0.000008      0.000365
      5.66822     -1.76510      6.74201         0.000459      0.000043     -0.000157
      0.00628      4.86461      5.56838        -0.000132     -0.000314      0.000118
      1.05004      8.78537      3.87681        -0.000564      0.000501     -0.000185
      3.27004      1.46016      4.45667        -0.000208      0.000065      0.000127
      5.80580      7.68671      5.07400         0.000248     -0.000280     -0.000118
      6.00391     -0.74021      4.32530         0.000225     -0.000073     -0.000208
     -0.91613      5.93572      1.58775        -0.000077     -0.000232     -0.000074
      4.54220      6.93200      1.99719         0.000317     -0.001041      0.000214
     -0.35216      6.74747     10.30962        -0.000308     -0.000430     -0.000441
      3.50409      2.96119      3.67303         0.001004     -0.000180     -0.000342
      2.18287      0.16205      8.64302        -0.000752      0.000228      0.000240
      7.61944      1.18095      9.04245         0.000297      0.000592      0.000479
      3.19662      4.36618      6.77516        -0.000402      0.001046     -0.000110
      7.09291      0.55846      0.13863         0.000736     -0.000161     -0.000300
      4.22960      8.33912      5.10605        -0.000791      0.000262      0.000262
      2.51193     -1.25124      5.49432         0.000320      0.000059      0.000109
      6.76793      1.96773      3.28310        -0.000352     -0.000113      0.000017
     -0.10641      5.36454      7.19136         0.000085      0.000274     -0.000028
      1.56076      6.18197      3.96026        -0.000373      0.000327      0.000135
      2.55126      7.54775      8.37331        -0.000182     -0.000212     -0.000516
      5.18180      3.75662      0.40990         0.000187      0.000164      0.000450
      6.17076      5.11882      4.81845         0.000404     -0.000350     -0.000060
      1.51108      3.41876     10.10289        -0.000064     -0.000030     -0.000016
      4.19616     -0.29569      2.19648        -0.000065     -0.000006     -0.000029
      5.08116      1.01366      6.58320         0.000032     -0.000002      0.000077
      5.75383      4.51193      9.24909         0.000104      0.000044     -0.000063
     -1.61349      9.20013      3.05921         0.000015      0.000193     -0.000065
      0.59286      2.09860      5.71974         0.000055     -0.000086      0.000016
      1.04901      2.80431      1.30500         0.000096     -0.000036      0.000159
      8.22530     -2.08385      7.47637        -0.000082     -0.000038     -0.000192
 -----------------------------------------------------------------------------------
    total drift:                                0.001440     -0.002886      0.003336
```

Strain 1 reversed is ε₁ = −1%.

```
point 1
DAV:  11    -0.848275102526E+03    0.23894E-05   -0.21633E-05  5835   0.214E-02
   1 F= -.84827510E+03 E0= -.84827510E+03  d E =-.108111-130
  in kB      17.86452     4.55962     4.17075    -3.91154    -0.30104    -0.26567
  largest force 422.5 meV/Å
point 2
DAV:  10    -0.848306617791E+03   -0.20068E-05   -0.15271E-05  5535   0.130E-02
   1 F= -.84830662E+03 E0= -.84830662E+03  d E =-.214701E-99
  in kB       5.93159     3.01037     3.51649    -0.79277     0.21472    -0.03633
  largest force 61.8 meV/Å
point 3
DAV:  11    -0.848301534070E+03   -0.25986E-07   -0.34486E-06  3960   0.152E-02
   1 F= -.84830153E+03 E0= -.84830153E+03  d E =-.327046E-92
  in kB       4.50283     2.15494     3.08663     0.17823    -0.58372    -0.19597
  largest force 103.0 meV/Å
point 4
DAV:  10    -0.848310071859E+03   -0.18922E-05   -0.14497E-05  5685   0.136E-02
   1 F= -.84831007E+03 E0= -.84831007E+03  d E =-.444425E-88
  in kB       5.97948     2.91228     3.72562    -0.47305    -0.15033    -0.09458
  largest force 20.9 meV/Å
point 5
DAV:  14    -0.848310078438E+03   -0.25575E-08   -0.11386E-07  2880   0.178E-03
   1 F= -.84831008E+03 E0= -.84831008E+03  d E =-.185282E-87
  in kB       5.99152     2.83488     3.51013    -0.48714    -0.11528    -0.09928
  largest force 6.0 meV/Å
point 6
DAV:  14    -0.848310233079E+03   -0.28995E-08   -0.91984E-08  2805   0.165E-03
   1 F= -.84831023E+03 E0= -.84831023E+03  d E =-.173233E-85
  in kB       6.00075     2.77995     3.50416    -0.47366    -0.12929    -0.10263
  largest force 4.4 meV/Å
point 7
DAV:  14    -0.848310245983E+03   -0.81964E-08   -0.73015E-08  2520   0.162E-03
   1 F= -.84831025E+03 E0= -.84831025E+03  d E =-.241722E-84
  in kB       5.99785     2.79479     3.57205    -0.47074    -0.13680    -0.09560
  largest force 2.1 meV/Å
point 8
DAV:  14    -0.848310245992E+03   -0.48021E-09   -0.34709E-09  2520   0.367E-04
   1 F= -.84831025E+03 E0= -.84831025E+03  d E =-.165814E-83
  in kB       5.99781     2.79435     3.57163    -0.47071    -0.13672    -0.09558
  largest force 1.9 meV/Å
```

The last point's cell, positions and forces are:

```
  volume of cell :      960.44
      direct lattice vectors                 reciprocal lattice vectors
     8.582605000  0.001186200 -0.000303600     0.116512809  0.016640643  0.010383231
    -1.511227200 10.581683400 -0.000837200    -0.000011996  0.094503592  0.030121127
    -0.461029400 -3.370789900 10.575508200     0.000003344  0.000007959  0.094560786

 POSITION                                       TOTAL-FORCE (eV/Angst)
 -----------------------------------------------------------------------------------
      1.86830      3.61819      3.70668         0.001069      0.000228     -0.000262
      1.24095      6.12703     10.25604        -0.000532     -0.000389      0.000065
      4.31550      5.50734      2.90147         0.000361     -0.000567     -0.000442
      6.72799      3.43154      2.42611         0.001301      0.001189     -0.000315
      1.50919      0.07048      1.33772         0.000118      0.000089      0.000138
      2.85705      7.53556      2.06334         0.000497      0.000118      0.000702
     -1.01216      6.42552      3.20849         0.000459     -0.000062     -0.000045
      3.54320      2.49065      2.04006        -0.000015     -0.000195      0.000101
      4.55474      6.35962      0.40857        -0.000499      0.000666      0.000176
      5.22425      9.63872      0.92968         0.000024     -0.000065     -0.000233
      0.68612      5.30279      1.56396        -0.000309     -0.000258     -0.000524
     -0.67542      7.42435      0.78561         0.000302     -0.000063     -0.000060
      5.38670      1.19928      0.18644         0.000401      0.000581      0.000990
      4.72607      3.76296      6.71524        -0.000001     -0.000436     -0.000555
      7.27641     -0.24522      9.93428        -0.000462     -0.000104      0.000431
      1.35707     -2.40770      9.41852         0.000494      0.000158     -0.000689
      3.02772      4.94274      8.36658         0.000239     -0.000696      0.000956
      5.88104      1.80227      9.09738         0.000287      0.000344      0.000200
      2.06521      0.66727     10.27366         0.000299     -0.000449     -0.000119
      5.05710      7.26223      9.08071        -0.000723      0.000299     -0.000141
      7.58389      0.64780      7.43983        -0.000172     -0.000020      0.000201
     -0.32513      3.87524      7.99326        -0.000153     -0.000164     -0.000019
      3.70668     -0.48009      8.59187        -0.000221     -0.000423     -0.000436
      2.35736      1.66227      7.84919         0.000300     -0.000201     -0.000038
      6.89596      5.99738      7.21257         0.000531      0.000290      0.000696
     -0.36510      1.35897      3.20809        -0.000100     -0.001262      0.001151
      0.85751      7.86675      6.34969        -0.001587     -0.000717      0.000661
      3.27059      5.78998      5.87160        -0.000231      0.001854      0.000243
      6.54452      2.52227      4.88568        -0.000342     -0.000148      0.000339
      0.87725     -0.64299      5.57209        -0.000093      0.001330     -0.001405
      5.55144     -1.77309      6.73899        -0.000086      0.000419     -0.000150
      0.01278      4.87261      5.56999        -0.000595      0.000065     -0.000196
      1.03746      8.77797      3.89093         0.000455      0.000189     -0.000096
      3.19881      1.45943      4.45089        -0.000262      0.000304      0.000217
      5.71373      7.68162      5.06988        -0.000776     -0.000434      0.000065
      5.89417     -0.74113      4.32807         0.000473     -0.000170     -0.000238
     -0.90611      5.93189      1.58546        -0.000780      0.000534      0.000566
      4.45105      6.93987      2.00833        -0.000028     -0.000923     -0.000019
     -0.34937      6.74041     10.30410        -0.000152      0.000099      0.000307
      3.44060      2.96315      3.67387        -0.000259      0.000132     -0.000102
      2.13124      0.16059      8.63884        -0.000217      0.000934      0.000556
      7.47115      1.18866      9.04834         0.000028     -0.000162     -0.000312
      3.13242      4.35972      6.76793        -0.000589      0.000240     -0.000195
      6.96215      0.55852      0.14069         0.000582     -0.001176     -0.001070
      4.14158      8.33665      5.10396         0.000038      0.000047      0.000066
      2.46547     -1.24992      5.50296         0.000561     -0.001087      0.000863
      6.62931      1.96741      3.27497        -0.000913      0.001143     -0.000850
     -0.09428      5.36732      7.19263         0.000748     -0.000548     -0.000528
      1.55546      6.17696      3.94476         0.000087      0.000143     -0.000168
      2.48555      7.54956      8.38722         0.000015     -0.000269     -0.000057
      5.09683      3.75167      0.39162         0.000010     -0.000087     -0.000149
      6.02642      5.12297      4.83291        -0.000058     -0.000054      0.000033
      1.47982      3.41211     10.09917         0.000014      0.000143      0.000118
      4.11497     -0.28894      2.19855         0.000088     -0.000241     -0.000433
      4.97856      1.00708      6.57996         0.000002      0.000187      0.000371
      5.64178      4.51771      9.25347        -0.000009     -0.000340      0.000101
     -1.58364      9.19418      3.05743         0.000239     -0.000210     -0.000222
      0.58354      2.10442      5.72082        -0.000230      0.000122      0.000149
      1.00334      2.80395      1.31625         0.000394     -0.000136     -0.000277
      8.08959     -2.08504      7.46286        -0.000023      0.000210     -0.000116
 -----------------------------------------------------------------------------------
    total drift:                                0.002603     -0.000152      0.000593
```

Strain 2 is ε₂ = 1%.

```
point 1
DAV:  11    -0.848271213464E+03    0.13804E-05   -0.22957E-05  5850   0.187E-02
   1 F= -.84827121E+03 E0= -.84827121E+03  d E =-.118506-114
  in kB      -7.23344   -21.65854    -8.65482     1.42531     3.76999     0.63060
  largest force 343.5 meV/Å
point 2
DAV:   9    -0.848300043025E+03    0.64671E-06   -0.25161E-05  6720   0.256E-02
   1 F= -.84830004E+03 E0= -.84830004E+03  d E =-.207735E-80
  in kB      -5.79344   -11.95983    -4.96865     0.91717     0.67124     0.77614
  largest force 14.4 meV/Å
point 3
DAV:   9    -0.848300098157E+03    0.21702E-05   -0.71342E-06  4455   0.187E-02
   1 F= -.84830010E+03 E0= -.84830010E+03  d E =-.168704E-62
  in kB      -5.36757   -12.04154    -4.80219     1.10300     0.26511     0.50154
  largest force 19.2 meV/Å
point 4
DAV:   8    -0.848300469977E+03   -0.28877E-06   -0.14263E-05  5460   0.154E-02
   1 F= -.84830047E+03 E0= -.84830047E+03  d E =-.252772E-55
  in kB      -5.62311   -12.22678    -4.84051     1.06744     0.49218     0.57678
  largest force 3.0 meV/Å
point 5
DAV:  14    -0.848300484645E+03   -0.67739E-08   -0.72963E-08  2580   0.150E-03
   1 F= -.84830048E+03 E0= -.84830048E+03  d E =-.543639E-52
  in kB      -5.64342   -12.20653    -4.91397     1.02055     0.52221     0.61982
  largest force 3.5 meV/Å
point 6
DAV:  14    -0.848300497756E+03   -0.81054E-08   -0.76109E-08  2520   0.142E-03
   1 F= -.84830050E+03 E0= -.84830050E+03  d E =-.173048E-51
  in kB      -5.63703   -12.19106    -4.88727     1.03448     0.50530     0.60746
  largest force 1.4 meV/Å
point 7
DAV:  14    -0.848300497779E+03   -0.20009E-09   -0.44128E-09  2520   0.357E-04
   1 F= -.84830050E+03 E0= -.84830050E+03  d E =-.317797E-51
  in kB      -5.63710   -12.19122    -4.88720     1.03440     0.50548     0.60745
  largest force 1.1 meV/Å
```

The last point's cell, positions and forces are:

```
  volume of cell :      979.85
      direct lattice vectors                 reciprocal lattice vectors
     8.669298000  0.001198100 -0.000303600     0.115347680  0.016475884  0.010383231
    -1.526492100 10.687500200 -0.000837200    -0.000011876  0.093567913  0.030121127
    -0.465686300 -3.404497800 10.575508200     0.000003310  0.000007880  0.094560786

 POSITION                                       TOTAL-FORCE (eV/Angst)
 -----------------------------------------------------------------------------------
      1.89899      3.64898      3.69762         0.000039      0.000001     -0.000075
      1.24394      6.19452     10.25742        -0.000161      0.000034      0.000151
      4.37960      5.56354      2.89288         0.000254      0.000552     -0.000548
      6.78574      3.46096      2.43425        -0.000194      0.000078      0.000387
      1.53421      0.07545      1.34218        -0.000213     -0.000105      0.000128
      2.89968      7.59345      2.06858         0.000158     -0.000229      0.000198
     -1.01901      6.49776      3.21316        -0.000143     -0.000035     -0.000056
      3.57882      2.50835      2.03686         0.000039      0.000102     -0.000026
      4.59356      6.42175      0.39897        -0.000099      0.000326      0.000462
      5.28414      9.74875      0.92857         0.000196     -0.000060     -0.000154
      0.68030      5.36231      1.56941         0.000102     -0.000134      0.000123
     -0.68604      7.48515      0.78339        -0.000090     -0.000058      0.000111
      5.45428      1.20361      0.18008        -0.000008     -0.000158     -0.000177
      4.76040      3.81655      6.71116        -0.000160      0.000445     -0.000127
      7.35335     -0.23570      9.93733        -0.000005     -0.000123      0.000164
      1.36901     -2.44513      9.41407        -0.000257      0.000238      0.000047
      3.06491      4.99507      8.37433        -0.000070     -0.000388      0.000274
      5.95040      1.81319      9.09715        -0.000054      0.000089     -0.000330
      2.08725      0.67981     10.28169        -0.000255     -0.000126     -0.000086
      5.10665      7.32906      9.07319         0.000296      0.000035      0.000079
      7.65067      0.65072      7.43483         0.000185      0.000026      0.000064
     -0.32523      3.92770      7.99580         0.000199     -0.000153     -0.000178
      3.73077     -0.47678      8.59865         0.000076      0.000028      0.000076
      2.37357      1.66553      7.85082        -0.000054     -0.000132      0.000036
      6.97788      6.05121      7.20724         0.000029      0.000094     -0.000136
     -0.38275      1.38440      3.20990        -0.000029      0.000166      0.000004
      0.87765      7.94971      6.34065        -0.000179      0.000340     -0.000307
      3.28602      5.84460      5.87662        -0.000545      0.000314      0.000594
      6.61533      2.54984      4.89552        -0.000077     -0.000115      0.000130
      0.90011     -0.66190      5.57079        -0.000059      0.000029     -0.000074
      5.60760     -1.78379      6.74273        -0.000032     -0.000074     -0.000170
      0.00926      4.91356      5.56576         0.000143      0.000034     -0.000013
      1.04326      8.86409      3.88072        -0.000053      0.000152      0.000150
      3.23350      1.48887      4.45473         0.000158     -0.000082     -0.000183
      5.75927      7.76432      5.07870         0.000122     -0.000132      0.000001
      5.95079     -0.76272      4.32500        -0.000010     -0.000089      0.000068
     -0.91322      5.99642      1.59123         0.000300      0.000075     -0.000406
      4.49675      6.99955      2.00156        -0.000444     -0.000364      0.000555
     -0.34770      6.81299     10.30857         0.000301     -0.000256     -0.000257
      3.47293      2.98882      3.66910        -0.000312     -0.000020      0.000393
      2.15362      0.16610      8.64687         0.000323      0.000050     -0.000335
      7.54189      1.19496      9.04377        -0.000225      0.000221      0.000217
      3.16390      4.41256      6.77364         0.000221     -0.000078     -0.000118
      7.03136      0.56042      0.13311        -0.000447     -0.000079      0.000381
      4.18547      8.42433      5.10904         0.000178      0.000345     -0.000190
      2.48982     -1.27047      5.49498        -0.000314      0.000045      0.000356
      6.69702      1.99511      3.28287         0.000313     -0.000043     -0.000433
     -0.09777      5.41605      7.18723        -0.000484     -0.000034      0.000415
      1.56494      6.23632      3.94971         0.000605     -0.000221     -0.000519
      2.50960      7.63168      8.38515        -0.000262      0.000092      0.000229
      5.14862      3.78332      0.39485         0.000649     -0.000431     -0.000754
      6.09248      5.17701      4.82834        -0.000309      0.000100      0.000457
      1.49380      3.45134     10.10133        -0.000079     -0.000165     -0.000006
      4.15858     -0.29693      2.19655         0.000073      0.000006     -0.000052
      5.02684      1.02233      6.58232         0.000064     -0.000087     -0.000105
      5.69950      4.55786      9.25116         0.000181      0.000017      0.000061
     -1.59936      9.29304      3.05751         0.000082      0.000159     -0.000064
      0.58904      2.11874      5.72089        -0.000082     -0.000183     -0.000021
      1.02001      2.85045      1.31772         0.000041      0.000335      0.000419
      8.16409     -2.12405      7.46201         0.000378     -0.000375     -0.000832
 -----------------------------------------------------------------------------------
    total drift:                                0.002366     -0.001272      0.002753
```

Strain 2 reversed is ε₂ = −1%.

```
point 1
DAV:  11    -0.848266640855E+03    0.20172E-05   -0.19115E-05  5655   0.201E-02
   1 F= -.84826664E+03 E0= -.84826664E+03  d E =-.269416-143
  in kB       4.34673    20.63596     6.13685    -1.49568    -4.17253    -0.67824
  largest force 369.0 meV/Å
point 2
DAV:   9    -0.848294301498E+03    0.10625E-05   -0.25128E-05  7170   0.247E-02
   1 F= -.84829430E+03 E0= -.84829430E+03  d E =-.279787-102
  in kB       3.25101    10.16345     2.33299    -0.87226    -1.05658    -1.06558
  largest force 32.0 meV/Å
point 3
DAV:  10    -0.848292547773E+03    0.33218E-07   -0.66329E-06  4185   0.108E-02
   1 F= -.84829255E+03 E0= -.84829255E+03  d E =-.213332E-95
  in kB       1.85848     9.83406     1.79783    -1.37123     0.41070    -0.43463
  largest force 51.2 meV/Å
point 4
DAV:  10    -0.848296608911E+03   -0.12254E-06   -0.63910E-06  4215   0.101E-02
   1 F= -.84829661E+03 E0= -.84829661E+03  d E =-.286099E-91
  in kB       2.79269    10.58791     2.02487    -1.30856    -0.42502    -0.60849
  largest force 8.1 meV/Å
point 5
DAV:  14    -0.848296652361E+03    0.50932E-10   -0.12271E-07  2880   0.206E-03
   1 F= -.84829665E+03 E0= -.84829665E+03  d E =-.592358E-89
  in kB       2.67384    10.47457     2.15162    -1.18994    -0.43177    -0.67344
  largest force 7.2 meV/Å
point 6
DAV:  14    -0.848296749466E+03   -0.21137E-08   -0.64868E-08  2655   0.141E-03
   1 F= -.84829675E+03 E0= -.84829675E+03  d E =-.879433E-87
  in kB       2.72353    10.46205     2.09579    -1.20898    -0.45199    -0.67106
  largest force 2.1 meV/Å
point 7
DAV:  14    -0.848296749468E+03   -0.69485E-09   -0.19921E-09  2520   0.276E-04
   1 F= -.84829675E+03 E0= -.84829675E+03  d E =-.471255E-84
  in kB       2.72384    10.46217     2.09577    -1.20905    -0.45203    -0.67104
  largest force 2.1 meV/Å
```

The last point's cell, positions and forces are:

```
  volume of cell :      960.44
      direct lattice vectors                 reciprocal lattice vectors
     8.669298000  0.001174300 -0.000303600     0.115347680  0.016808730  0.010383231
    -1.526492100 10.475866600 -0.000837200    -0.000011875  0.095458173  0.030121127
    -0.465686300 -3.337082000 10.575508200     0.000003310  0.000008039  0.094560786

 POSITION                                       TOTAL-FORCE (eV/Angst)
 -----------------------------------------------------------------------------------
      1.89757      3.58330      3.70929        -0.000021      0.000437      0.000574
      1.24760      6.08373     10.24839         0.000541      0.000274     -0.000588
      4.39564      5.42799      2.88072        -0.001301     -0.000016      0.000736
      6.77529      3.40914      2.43476        -0.000721      0.000133     -0.000292
      1.52817      0.06536      1.34127         0.000098     -0.000555      0.000618
      2.89154      7.44073      2.07417        -0.000147      0.000874     -0.000199
     -1.01917      6.36179      3.20741         0.000045      0.000487     -0.000081
      3.57629      2.46381      2.04332        -0.000957     -0.000453     -0.000407
      4.59484      6.30918      0.39838        -0.000258     -0.000021      0.000040
      5.27647      9.52831      0.92843        -0.000702      0.000349      0.000624
      0.68726      5.25579      1.56441        -0.000051     -0.000134      0.000074
     -0.68816      7.36635      0.78540         0.000331     -0.000620     -0.000961
      5.44473      1.18694      0.18424         0.000385      0.000554      0.000097
      4.76899      3.74250      6.70647        -0.000381     -0.000342      0.000160
      7.38213     -0.26660      9.92355         0.000765     -0.001081      0.000082
      1.34161     -2.36148      9.42749        -0.000905      0.001120      0.000125
      3.06268      4.88307      8.37309         0.000392     -0.000283      0.000155
      5.94716      1.76517      9.10720        -0.000842     -0.000160      0.000537
      2.08772      0.65646     10.27353         0.000743      0.000549     -0.000046
      5.10614      7.19415      9.08199        -0.000579     -0.000715     -0.000204
      7.65644      0.64671      7.43568        -0.000116      0.000587     -0.000473
     -0.32394      3.82093      7.99395        -0.000215      0.000592      0.000789
      3.74025     -0.47354      8.59479        -0.000251     -0.000618     -0.000344
      2.38048      1.66054      7.85154         0.000829     -0.000438     -0.000756
      6.97043      5.93214      7.21159         0.000239      0.000122     -0.000259
     -0.37072      1.35695      3.20630        -0.000154      0.000262     -0.000686
      0.88924      7.77499      6.34004         0.000233     -0.000080      0.000414
      3.27226      5.75241      5.88508         0.000822     -0.000781      0.000269
      6.61395      2.48610      4.89008         0.000625     -0.000072      0.000051
      0.88852     -0.64926      5.57529         0.000043      0.000009      0.000573
      5.61041     -1.75467      6.73682         0.000941      0.000498      0.000166
      0.00923      4.82344      5.57156         0.000267     -0.000590      0.000015
      1.04422      8.70158      3.88618        -0.000634      0.000105      0.000113
      3.23469      1.43119      4.45381        -0.000241      0.000198      0.000663
      5.76026      7.60389      5.06607         0.000318     -0.000529     -0.000535
      5.94905     -0.71918      4.32681         0.000299     -0.000118     -0.000888
     -0.90952      5.87168      1.58260        -0.000093     -0.000176      0.000733
      4.49600      6.87259      2.00495         0.001185     -0.000197     -0.000226
     -0.35241      6.67297     10.30346        -0.000210     -0.000803     -0.000099
      3.47251      2.93551      3.67847         0.001259     -0.000344     -0.001228
      2.16029      0.15624      8.63593        -0.000852      0.000463      0.000988
      7.54703      1.17644      9.04899        -0.000073      0.001090      0.000043
      3.16512      4.31326      6.76907        -0.001523      0.001276      0.000619
      7.02446      0.55640      0.14464         0.000924     -0.000530     -0.000869
      4.18551      8.25146      5.09987        -0.001096      0.000530      0.001543
      2.48680     -1.23085      5.50216         0.000108      0.000268     -0.000948
      6.70044      1.94072      3.27582        -0.000278      0.000130      0.001157
     -0.10201      5.31509      7.19579         0.000054      0.000022     -0.000634
      1.55234      6.12318      3.95522         0.000372     -0.000146     -0.000386
      2.52524      7.46576      8.37541        -0.000188      0.000006     -0.000256
      5.13249      3.72414      0.40595         0.000440     -0.000272     -0.000163
      6.10429      5.06404      4.82270        -0.000023     -0.000079      0.000187
      1.49694      3.37899     10.10120        -0.000006      0.000075      0.000169
      4.15339     -0.28767      2.19729        -0.000001     -0.000036     -0.000151
      5.03220      0.99835      6.58199        -0.000006     -0.000071      0.000003
      5.69617      4.47196      9.25087         0.000075     -0.000235     -0.000081
     -1.59786      9.10238      3.05819        -0.000131      0.000162     -0.000073
      0.58750      2.08332      5.72037         0.000197     -0.000149     -0.000080
      1.03138      2.76131      1.30691         0.000424     -0.000359     -0.000022
      8.15249     -2.04888      7.47331         0.000003     -0.000170     -0.000385
 -----------------------------------------------------------------------------------
    total drift:                                0.001784     -0.001099      0.001625
```

Strain 3 is ε₃ = 1%.

```
point 1
DAV:  11    -0.848263111396E+03    0.88708E-06   -0.21550E-05  5790   0.175E-02
   1 F= -.84826311E+03 E0= -.84826311E+03  d E =-.211025-113
  in kB      -6.93850    -8.58230   -24.14354     0.19606     0.36015     1.19924
  largest force 398.3 meV/Å
point 2
DAV:  10    -0.848301288013E+03    0.56613E-06   -0.50771E-06  4035   0.878E-03
   1 F= -.84830129E+03 E0= -.84830129E+03  d E =-.430453E-68
  in kB      -6.41495    -4.90459   -11.32645     0.14794     1.47968     0.61564
  largest force 15.5 meV/Å
point 3
DAV:  10    -0.848301099709E+03   -0.48172E-06   -0.58950E-06  4395   0.943E-03
   1 F= -.84830110E+03 E0= -.84830110E+03  d E =-.362378E-63
  in kB      -6.08959    -4.69311   -11.40950     0.04961     1.36011     0.55766
  largest force 21.7 meV/Å
point 4
DAV:  10    -0.848301879993E+03   -0.40591E-06   -0.42263E-06  3750   0.698E-03
   1 F= -.84830188E+03 E0= -.84830188E+03  d E =-.404055E-56
  in kB      -6.40920    -4.70329   -11.63821     0.07969     1.46331     0.61513
  largest force 4.5 meV/Å
point 5
DAV:  14    -0.848301900612E+03   -0.39181E-08   -0.57963E-08  2595   0.121E-03
   1 F= -.84830190E+03 E0= -.84830190E+03  d E =-.308712E-51
  in kB      -6.35780    -4.80324   -11.66031     0.10214     1.42316     0.60576
  largest force 2.0 meV/Å
point 6
DAV:  14    -0.848301900615E+03   -0.87311E-10   -0.18558E-09  2520   0.254E-04
   1 F= -.84830190E+03 E0= -.84830190E+03  d E =-.181517E-47
  in kB      -6.35777    -4.80346   -11.66060     0.10203     1.42316     0.60580
  largest force 2.1 meV/Å
```

The last point's cell, positions and forces are:

```
  volume of cell :      979.85
      direct lattice vectors                 reciprocal lattice vectors
     8.669298000  0.001186200 -0.000306600     0.115347680  0.016640643  0.010280427
    -1.526492100 10.581683400 -0.000845600    -0.000011876  0.094503592  0.029822898
    -0.465686300 -3.370789900 10.681263300     0.000003310  0.000007959  0.093624541

 POSITION                                       TOTAL-FORCE (eV/Angst)
 -----------------------------------------------------------------------------------
      1.88924      3.61279      3.74219         0.000034     -0.000080      0.000147
      1.25554      6.13718     10.35979        -0.000504     -0.000167     -0.000639
      4.38471      5.50884      2.92241        -0.001808      0.000094      0.001092
      6.77931      3.42555      2.45615         0.000001      0.000125      0.000268
      1.53555      0.07182      1.33740         0.000317     -0.000580     -0.000657
      2.88832      7.51889      2.08854         0.000437      0.001061     -0.000539
     -1.01257      6.42590      3.22998        -0.000219     -0.000200     -0.000583
      3.56898      2.49146      2.07156        -0.000369      0.000290      0.000195
      4.59217      6.36293      0.42136         0.000194     -0.000148     -0.000434
      5.28658      9.64357      0.93322        -0.000156      0.000121     -0.000093
      0.69211      5.31048      1.58116        -0.000495     -0.000058     -0.000108
     -0.69038      7.41978      0.79590         0.000121     -0.000397      0.000081
      5.44325      1.19334      0.18633         0.000648      0.000322      0.000218
      4.77249      3.77630      6.78104        -0.000578     -0.000940      0.000721
      7.36362     -0.23925     10.03447        -0.000178      0.000034     -0.000437
      1.36038     -2.41572      9.50960         0.000119     -0.000017      0.000456
      3.06500      4.94452      8.43588        -0.000155     -0.000110      0.001177
      5.93913      1.79090      9.18966         0.000477      0.000221      0.000763
      2.09243      0.66312     10.36908         0.000138      0.000051     -0.000524
      5.10176      7.26687      9.18085        -0.000241     -0.000114      0.000345
      7.64887      0.64782      7.52711        -0.000265      0.000538      0.000826
     -0.32229      3.88096      8.07192         0.000018      0.000353     -0.000153
      3.74127     -0.47238      8.68031        -0.000478     -0.000331     -0.000090
      2.36985      1.65899      7.93553         0.000321     -0.000279      0.000016
      6.96528      5.99072      7.28227         0.000620      0.000002     -0.000005
     -0.36886      1.37265      3.24541        -0.000863     -0.000273     -0.000627
      0.88701      7.87035      6.40506        -0.000256     -0.000114     -0.000346
      3.28589      5.78239      5.92768         0.001521     -0.000195     -0.000817
      6.61478      2.51942      4.92520         0.000438     -0.000339     -0.000617
      0.88694     -0.65874      5.62505         0.000824      0.000421      0.000644
      5.61805     -1.77560      6.79686         0.000205     -0.000247     -0.000380
      0.00290      4.87196      5.63730         0.000260      0.000207      0.000630
      1.04316      8.78183      3.93823        -0.000499      0.000262      0.000814
      3.23793      1.46370      4.49343        -0.000070     -0.000135     -0.000101
      5.76807      7.68738      5.12029         0.000327      0.000057     -0.000086
      5.94518     -0.74424      4.37563         0.000262      0.000203      0.000028
     -0.90632      5.93025      1.60463         0.000212      0.000586      0.000729
      4.49092      6.94084      2.02507         0.001181     -0.000437     -0.000265
     -0.34233      6.73832     10.40773        -0.000296      0.000965      0.000902
      3.46662      2.96504      3.70868         0.000408     -0.000487     -0.000507
      2.15968      0.15794      8.73026        -0.000139      0.000862      0.000650
      7.53686      1.19037      9.13823         0.000106     -0.000844     -0.000963
      3.17078      4.35781      6.83579        -0.001615      0.000691      0.000193
      7.02473      0.56242      0.13882         0.000194     -0.000950     -0.000781
      4.19100      8.33497      5.15767        -0.000345      0.000446      0.000478
      2.48411     -1.24782      5.55384        -0.000190     -0.000797     -0.001337
      6.70355      1.96446      3.31174         0.000072      0.001154      0.001313
     -0.10547      5.36972      7.26185        -0.000334     -0.000652     -0.000731
      1.55957      6.17444      3.99333         0.000294     -0.000302     -0.000976
      2.51616      7.55502      8.46594        -0.000152      0.000156      0.000223
      5.14125      3.74868      0.40418         0.000225     -0.000210     -0.000481
      6.09638      5.12594      4.87267        -0.000015      0.000245      0.000902
      1.49899      3.41642     10.19931         0.000498      0.000015     -0.000361
      4.15313     -0.29481      2.22124         0.000040      0.000387      0.000270
      5.03232      1.01263      6.64593        -0.000082     -0.000553     -0.000468
      5.69383      4.51406      9.34619        -0.000334      0.000034      0.000350
     -1.59317      9.20103      3.08443         0.000070      0.000185      0.000246
      0.58272      2.09749      5.78220        -0.000087     -0.000277     -0.000338
      1.02989      2.81227      1.32697         0.000064      0.000015     -0.000136
      8.15324     -2.09248      7.54174         0.000079      0.000128     -0.000096
 -----------------------------------------------------------------------------------
    total drift:                                0.002420     -0.002288      0.002706
```

Strain 3 reversed is ε₃ = −1%.

```
point 1
DAV:  11    -0.848259136713E+03    0.29433E-05   -0.20398E-05  5775   0.219E-02
   1 F= -.84825914E+03 E0= -.84825914E+03  d E =-.854123E-15
  in kB       4.12309     6.21117    23.01421    -0.19333     0.00785    -1.20590
  largest force 441.9 meV/Å
point 2
DAV:  10    -0.848298403014E+03   -0.10833E-05   -0.12133E-05  5250   0.121E-02
   1 F= -.84829840E+03 E0= -.84829840E+03  d E =-.205507-125
  in kB       3.48036     2.40107     9.15402    -0.21547    -1.27035    -0.66867
  largest force 40.4 meV/Å
point 3
DAV:  10    -0.848296963642E+03   -0.21756E-06   -0.71284E-06  4320   0.120E-02
   1 F= -.84829696E+03 E0= -.84829696E+03  d E =-.621288-114
  in kB       3.01496     2.00858     8.55049    -0.04621    -1.30447    -0.38096
  largest force 40.6 meV/Å
point 4
DAV:  10    -0.848300114404E+03   -0.16761E-06   -0.48213E-06  4140   0.953E-03
   1 F= -.84830011E+03 E0= -.84830011E+03  d E =-.949794-112
  in kB       3.62589     2.11061     9.14040    -0.08507    -1.55228    -0.57574
  largest force 11.8 meV/Å
point 5
DAV:  14    -0.848300162427E+03   -0.14224E-08   -0.14631E-07  2880   0.234E-03
   1 F= -.84830016E+03 E0= -.84830016E+03  d E =-.248821-106
  in kB       3.40912     2.22892     9.05509    -0.13749    -1.42799    -0.55384
  largest force 7.4 meV/Å
point 6
DAV:  14    -0.848300286764E+03   -0.87202E-08   -0.84796E-08  2760   0.158E-03
   1 F= -.84830029E+03 E0= -.84830029E+03  d E =-.164599-104
  in kB       3.44235     2.20111     9.06292    -0.12499    -1.42924    -0.56603
  largest force 2.5 meV/Å
point 7
DAV:  14    -0.848300283682E+03   -0.11853E-07   -0.11219E-07  2565   0.193E-03
   1 F= -.84830028E+03 E0= -.84830028E+03  d E =-.399140-102
  in kB       3.50623     2.15024     9.06885    -0.10498    -1.46895    -0.57424
  largest force 2.9 meV/Å
point 8
DAV:  14    -0.848300299527E+03   -0.12009E-07   -0.10766E-07  2520   0.180E-03
   1 F= -.84830030E+03 E0= -.84830030E+03  d E =-.909501-100
  in kB       3.47313     2.17926     9.06647    -0.11910    -1.44936    -0.56154
  largest force 1.2 meV/Å
point 9
DAV:  14    -0.848300299538E+03   -0.17571E-08   -0.37706E-09  2520   0.316E-04
   1 F= -.84830030E+03 E0= -.84830030E+03  d E =-.599951E-96
  in kB       3.47195     2.17861     9.06618    -0.11904    -1.44938    -0.56154
  largest force 0.8 meV/Å
```

The last point's cell, positions and forces are:

```
  volume of cell :      960.44
      direct lattice vectors                 reciprocal lattice vectors
     8.669298000  0.001186200 -0.000300600     0.115347680  0.016640643  0.010488112
    -1.526492100 10.581683400 -0.000828800    -0.000011876  0.094503592  0.030425381
    -0.465686300 -3.370789900 10.469753100     0.000003311  0.000007959  0.095515946

 POSITION                                       TOTAL-FORCE (eV/Angst)
 -----------------------------------------------------------------------------------
      1.90870      3.62062      3.66464         0.000288      0.000138      0.000121
      1.23420      6.14009     10.14655        -0.000116      0.000008      0.000157
      4.39116      5.48172      2.84967        -0.000178     -0.000046      0.000073
      6.78159      3.44418      2.41332         0.000092     -0.000087     -0.000146
      1.52728      0.07194      1.34741        -0.000248     -0.000276     -0.000278
      2.90502      7.51671      2.05483        -0.000066      0.000144      0.000089
     -1.02514      6.43512      3.19136        -0.000098     -0.000152     -0.000133
      3.58517      2.47892      2.00754        -0.000274      0.000020     -0.000090
      4.59549      6.36654      0.37475        -0.000187      0.000181      0.000096
      5.27366      9.63356      0.92322        -0.000049     -0.000070     -0.000174
      0.67454      5.30682      1.55241         0.000129     -0.000180      0.000153
     -0.68360      7.43217      0.77344         0.000247     -0.000042     -0.000012
      5.45690      1.19867      0.17838        -0.000063     -0.000127     -0.000403
      4.75508      3.78049      6.63694        -0.000193      0.000117     -0.000181
      7.37132     -0.26426      9.82543        -0.000343     -0.000060     -0.000094
      1.35081     -2.38945      9.33313         0.000276      0.000077      0.000359
      3.06287      4.93696      8.31106         0.000187     -0.000279      0.000082
      5.96023      1.78868      9.01444        -0.000115      0.000112     -0.000181
      2.08354      0.67409     10.18756        -0.000683     -0.000217     -0.000302
      5.11037      7.25570      8.97365         0.000788      0.000163      0.000239
      7.65756      0.64671      7.34216         0.000243      0.000410      0.000230
     -0.32768      3.86769      7.91798        -0.000142      0.000009     -0.000137
      3.72823     -0.47888      8.51249         0.000095      0.000028      0.000387
      2.38398      1.66771      7.76814         0.000211     -0.000060      0.000057
      6.98363      5.99360      7.13632        -0.000042      0.000193     -0.000028
     -0.38627      1.36664      3.17095        -0.000093     -0.000006     -0.000037
      0.88129      7.85381      6.27445        -0.000360      0.000312      0.000243
      3.27398      5.81372      5.83233        -0.000099      0.000093      0.000445
      6.61524      2.51808      4.86139         0.000022      0.000159     -0.000097
      0.90368     -0.65107      5.52180        -0.000077      0.000233     -0.000143
      5.60136     -1.76159      6.68407         0.000196      0.000012     -0.000127
      0.01550      4.86316      5.49980        -0.000050      0.000106      0.000073
      1.04329      8.78231      3.82733        -0.000095     -0.000117      0.000161
      3.22976      1.45602      4.41436         0.000113      0.000003     -0.000128
      5.74969      7.67945      5.02383        -0.000127     -0.000157     -0.000022
      5.95458     -0.73744      4.27724         0.000017     -0.000091      0.000016
     -0.91669      5.93846      1.57007        -0.000133      0.000181     -0.000133
      4.50311      6.93037      1.98014         0.000121     -0.000263      0.000289
     -0.35869      6.74934     10.20578        -0.000143      0.000432     -0.000152
      3.47937      2.95856      3.63777         0.000043     -0.000110     -0.000064
      2.15339      0.16514      8.55391         0.000517      0.000032     -0.000572
      7.55291      1.17952      8.95319         0.000067     -0.000447      0.000330
      3.15745      4.36873      6.70735        -0.000240      0.000427      0.000165
      7.03163      0.55425      0.13818        -0.000465     -0.000063      0.000420
      4.17910      8.34133      5.05247         0.000006      0.000209      0.000069
      2.49377     -1.25418      5.44189         0.000321     -0.000176     -0.000183
      6.69303      1.97159      3.24823        -0.000372      0.000187      0.000303
     -0.09431      5.36101      7.12061         0.000241     -0.000332     -0.000029
      1.55807      6.18529      3.91152        -0.000037      0.000079      0.000178
      2.51751      7.54230      8.29568         0.000465     -0.000225     -0.000390
      5.14091      3.75964      0.39635        -0.000315     -0.000054      0.000088
      6.09950      5.11475      4.77852         0.000274     -0.000152     -0.000253
      1.49120      3.41346     10.00370         0.000068     -0.000217      0.000187
      4.15934     -0.28985      2.17237         0.000009     -0.000027     -0.000047
      5.02615      1.00797      6.51867         0.000005      0.000024     -0.000073
      5.70221      4.51661      9.15528        -0.000039     -0.000004     -0.000125
      7.06488      9.19502      3.03132        -0.000050     -0.000019     -0.000149
      0.59409      2.10492      5.65892         0.000136      0.000016      0.000051
      1.02265      2.79690      1.29813         0.000210     -0.000063     -0.000076
      8.16177     -2.07763      7.39339         0.000103      0.000015     -0.000103
 -----------------------------------------------------------------------------------
    total drift:                                0.002162      0.000180      0.002443
```

Strain 4 is ε₄ = 1.5%.

```
point 1
DAV:  11    -0.848282825723E+03    0.80615E-06   -0.18726E-05  5550   0.166E-02
   1 F= -.84828283E+03 E0= -.84828283E+03  d E =-.126976-127
  in kB      -1.05517     4.83863    -0.97496     1.18808   -10.96859    -0.00418
  largest force 360.0 meV/Å
point 2
DAV:  10    -0.848311327083E+03   -0.53701E-06   -0.34701E-06  3720   0.910E-03
   1 F= -.84831133E+03 E0= -.84831133E+03  d E =-.159623E-79
  in kB      -1.87443     0.08277     0.73940     0.39031    -3.41650     0.46933
  largest force 48.7 meV/Å
point 3
DAV:  10    -0.848309414580E+03   -0.41373E-06   -0.87783E-06  4695   0.133E-02
   1 F= -.84830941E+03 E0= -.84830941E+03  d E =-.422323E-72
  in kB      -0.59092    -1.79680     0.85450     0.56331    -3.22251     0.03173
  largest force 56.3 meV/Å
point 4
DAV:  10    -0.848314539647E+03   -0.12728E-05   -0.12567E-05  5220   0.123E-02
   1 F= -.84831454E+03 E0= -.84831454E+03  d E =-.697414E-70
  in kB      -1.42701    -0.53465     0.90838     0.54319    -3.90681     0.26266
  largest force 15.7 meV/Å
point 5
DAV:  14    -0.848314586255E+03   -0.49840E-09   -0.10645E-07  2880   0.174E-03
   1 F= -.84831459E+03 E0= -.84831459E+03  d E =-.306877E-65
  in kB      -1.28542    -0.65989     0.63951     0.51627    -3.91535     0.27002
  largest force 9.0 meV/Å
point 6
DAV:  14    -0.848314715789E+03    0.77853E-09   -0.68092E-08  2790   0.143E-03
   1 F= -.84831472E+03 E0= -.84831472E+03  d E =-.336796E-63
  in kB      -1.32345    -0.68051     0.68661     0.55371    -3.90394     0.24710
  largest force 2.6 meV/Å
point 7
DAV:  14    -0.848314724241E+03   -0.68649E-08   -0.84307E-08  2535   0.170E-03
   1 F= -.84831472E+03 E0= -.84831472E+03  d E =-.274471E-63
  in kB      -1.37314    -0.64753     0.74697     0.55559    -3.90089     0.25374
  largest force 2.1 meV/Å
point 8
DAV:  14    -0.848314724253E+03   -0.42637E-08   -0.39796E-09  2520   0.390E-04
   1 F= -.84831472E+03 E0= -.84831472E+03  d E =-.681692E-63
  in kB      -1.37368    -0.64793     0.74628     0.55561    -3.90095     0.25372
  largest force 2.0 meV/Å
```

The last point's cell, positions and forces are:

```
  volume of cell :      970.09
      direct lattice vectors                 reciprocal lattice vectors
     8.669298000  0.001183900 -0.000294700     0.115347680  0.016563701  0.010259003
    -1.526492100 10.581677100  0.078525400    -0.000011876  0.094282987  0.029414004
    -0.465686300 -3.291473600 10.550227300     0.000003310 -0.000701286  0.094566046

 POSITION                                       TOTAL-FORCE (eV/Angst)
 -----------------------------------------------------------------------------------
      1.90193      3.64308      3.72853         0.000092      0.000864      0.000076
      1.24226      6.21185     10.30549         0.000136      0.000765     -0.000767
      4.38082      5.51935      2.94993         0.000665     -0.000537     -0.000014
      6.78677      3.45331      2.43709         0.000347      0.000335     -0.000398
      1.53135      0.08513      1.33101         0.000113      0.000446      0.000505
      2.89820      7.53780      2.11892        -0.000187     -0.000193      0.000900
     -1.01997      6.44941      3.25483         0.000440      0.000398      0.000238
      3.58185      2.50631      2.06571        -0.000256     -0.000388     -0.000275
      4.59148      6.36381      0.45366        -0.000186     -0.000253     -0.000536
      5.27604      9.63583      1.01162        -0.000791     -0.000013     -0.000027
      0.67729      5.31926      1.60894        -0.000116     -0.000352     -0.000001
     -0.68292      7.44246      0.83138         0.000565     -0.000103     -0.000461
      5.45337      1.19654      0.18843         0.000231      0.000970      0.000290
      4.76290      3.82276      6.74840         0.000251      0.000177     -0.000968
      7.36587     -0.17424      9.95439         0.001854      0.000101      0.000169
      1.35872     -2.33575      9.37593        -0.001699     -0.000067     -0.000503
      3.06552      5.00949      8.40039         0.000161      0.000141      0.000716
      5.95271      1.86133      9.11013        -0.000143     -0.000776      0.000629
      2.08773      0.74215     10.27863         0.000508      0.000239      0.000284
      5.10627      7.33315      9.13736        -0.000561     -0.000297     -0.000372
      7.65277      0.70027      7.45074        -0.000161     -0.000399     -0.000243
     -0.32971      3.92433      8.03365        -0.000738      0.000075      0.000453
      3.73081     -0.40948      8.59569        -0.000076     -0.001025     -0.000157
      2.37979      1.73270      7.85410         0.000953     -0.000086      0.000043
      6.97994      6.04792      7.25160         0.000222      0.000426     -0.000063
     -0.38083      1.39131      3.22534         0.000182      0.000056     -0.000703
      0.88113      7.90712      6.41924        -0.000540     -0.000358      0.000298
      3.29095      5.83682      5.89651        -0.000628      0.000817     -0.000123
      6.61722      2.56082      4.90424         0.000063      0.000237      0.000511
      0.89907     -0.61237      5.56348        -0.000141      0.000015      0.000451
      5.60532     -1.72455      6.72088         0.000191      0.000396      0.000249
      0.01016      4.91431      5.60970        -0.000416     -0.000412     -0.000232
      1.04027      8.80691      3.95530        -0.000051     -0.000315     -0.000395
      3.22967      1.48329      4.47644        -0.000926      0.000042      0.000216
      5.75535      7.72346      5.13131        -0.000009     -0.000929     -0.000140
      5.95276     -0.69766      4.31075         0.001031     -0.000115     -0.000221
     -0.91612      5.95186      1.63141        -0.000889      0.000174      0.000215
      4.49752      6.94991      2.05423         0.000186      0.000480     -0.000562
     -0.35276      6.82037     10.35409         0.000901     -0.001338      0.000682
      3.47561      2.98479      3.69840         0.001253     -0.000623     -0.000084
      2.15350      0.23221      8.64323        -0.001232      0.000756     -0.000060
      7.54752      1.25339      9.05753        -0.001345      0.001434     -0.000351
      3.16447      4.41421      6.80362        -0.000360     -0.000410      0.000725
      7.03052      0.55414      0.14353         0.001327     -0.000712     -0.000055
      4.18181      8.38130      5.16540        -0.001191      0.000583     -0.000031
      2.49194     -1.21352      5.48796         0.000863      0.000339     -0.000722
      6.69599      1.99565      3.29472        -0.000950     -0.000215      0.000940
     -0.09581      5.41415      7.23226         0.000957     -0.000307     -0.000141
      1.56306      6.20479      3.98565         0.000025      0.000074      0.000178
      2.51458      7.61640      8.44976        -0.000005     -0.000089     -0.000148
      5.14258      3.75330      0.41731         0.000182     -0.000069      0.000184
      6.09247      5.16174      4.87788         0.000002     -0.000087     -0.000161
      1.49671      3.49035     10.12872        -0.000032      0.000163      0.000083
      4.15363     -0.27342      2.19171         0.000024     -0.000157     -0.000260
      5.03165      1.05730      6.59299        -0.000002      0.000173      0.000256
      5.69631      4.58553      9.28284         0.000050     -0.000129     -0.000127
     -1.59839      9.22049      3.12988        -0.000044     -0.000114     -0.000161
      0.58781      2.14401      5.73364         0.000037      0.000128      0.000084
      1.01489      2.81943      1.34664         0.000080     -0.000122      0.000267
      8.16774     -2.03348      7.43954        -0.000217      0.000186     -0.000181
 -----------------------------------------------------------------------------------
    total drift:                                0.002321     -0.000191     -0.000246
```

Strain 4 reversed is ε₄ = −1.5%.

```
point 1
DAV:  11    -0.848283730133E+03    0.15277E-05   -0.21132E-05  5805   0.190E-02
   1 F= -.84828373E+03 E0= -.84828373E+03  d E =-.765469-115
  in kB      -1.98410    -7.06068    -1.51816    -1.11153    10.81453    -0.08028
  largest force 349.9 meV/Å
point 2
DAV:   9    -0.848313923805E+03   -0.24351E-06   -0.78283E-06  4305   0.155E-02
   1 F= -.84831392E+03 E0= -.84831392E+03  d E =-.907672E-91
  in kB      -1.50474    -2.43833    -3.34177    -0.51451     3.82377    -0.33334
  largest force 25.7 meV/Å
point 3
DAV:  10    -0.848313779910E+03   -0.77890E-06   -0.72608E-06  4440   0.104E-02
   1 F= -.84831378E+03 E0= -.84831378E+03  d E =-.199158E-83
  in kB      -1.93633    -1.51667    -3.47965    -0.57935     3.78575    -0.22436
  largest force 41.6 meV/Å
point 4
DAV:   9    -0.848314900943E+03    0.27474E-05   -0.78869E-06  4860   0.203E-02
   1 F= -.84831490E+03 E0= -.84831490E+03  d E =-.820013E-79
  in kB      -1.66805    -1.98701    -3.61187    -0.59994     4.02463    -0.27601
  largest force 5.6 meV/Å
point 5
DAV:  14    -0.848314904747E+03   -0.30705E-08   -0.63145E-08  2610   0.145E-03
   1 F= -.84831490E+03 E0= -.84831490E+03  d E =-.107091E-73
  in kB      -1.67030    -2.14211    -3.58959    -0.56048     4.01178    -0.28965
  largest force 3.8 meV/Å
point 6
DAV:  14    -0.848314932797E+03   -0.13821E-07   -0.10197E-07  2520   0.168E-03
   1 F= -.84831493E+03 E0= -.84831493E+03  d E =-.893153E-70
  in kB      -1.67647    -2.08312    -3.60197    -0.57545     3.99869    -0.27932
  largest force 1.2 meV/Å
point 7
DAV:  14    -0.848314932812E+03   -0.84401E-09   -0.48515E-09  2520   0.402E-04
   1 F= -.84831493E+03 E0= -.84831493E+03  d E =-.773559E-65
  in kB      -1.67729    -2.08399    -3.60279    -0.57548     3.99861    -0.27929
  largest force 1.5 meV/Å
```

The last point's cell, positions and forces are:

```
  volume of cell :      970.09
      direct lattice vectors                 reciprocal lattice vectors
     8.669298000  0.001188500 -0.000312500     0.115347680  0.016719458  0.010508627
    -1.526492100 10.581689700 -0.080199800    -0.000011876  0.094734829  0.030831638
    -0.465686300 -3.450106200 10.600789100     0.000003310  0.000717205  0.094566165

 POSITION                                       TOTAL-FORCE (eV/Angst)
 -----------------------------------------------------------------------------------
      1.89537      3.58948      3.67863         0.000172      0.000320      0.000105
      1.24689      6.06646     10.20092        -0.000015      0.000169     -0.000051
      4.39408      5.47056      2.82171         0.000234      0.000239     -0.000321
      6.77478      3.41506      2.42898        -0.000182      0.000128      0.000098
      1.53016      0.05694      1.35435        -0.000107      0.000053      0.000223
      2.89516      7.49758      2.02321        -0.000512      0.000207      0.000160
     -1.01911      6.40981      3.16568         0.000269     -0.000020     -0.000044
      3.57251      2.46481      2.01363        -0.000258     -0.000077     -0.000300
      4.59692      6.36553      0.34234        -0.000211      0.000356      0.000294
      5.28367      9.64115      0.84613        -0.000077      0.000083      0.000068
      0.68993      5.29866      1.52436         0.000026     -0.000219      0.000066
     -0.69138      7.40951      0.73775         0.000203     -0.000107     -0.000158
      5.44538      1.19429      0.17574         0.000244      0.000243      0.000076
      4.76467      3.73418      6.67117        -0.000026      0.000019     -0.000100
      7.36979     -0.33198      9.90263         0.000066     -0.000062      0.000105
      1.35193     -2.46671      9.46993        -0.000184      0.000032     -0.000004
      3.06166      4.87187      8.34695         0.000143     -0.000364     -0.000299
      5.94735      1.71711      9.09395        -0.000246     -0.000037      0.000024
      2.08660      0.59470     10.27623         0.000239     -0.000027     -0.000053
      5.10735      7.18972      9.01875        -0.000286     -0.000077     -0.000192
      7.65498      0.59570      7.41801         0.000091      0.000134     -0.000253
     -0.31968      3.82428      7.95633        -0.000094      0.000099      0.000015
      3.74001     -0.54071      8.59763        -0.000175     -0.000227     -0.000100
      2.37449      1.59398      7.84805         0.000253     -0.000079     -0.000246
      6.96844      5.93582      7.16748         0.000173      0.000210     -0.000012
     -0.37399      1.34808      3.19175        -0.000249      0.000197     -0.000081
      0.88711      7.81773      6.26230        -0.000101     -0.000158      0.000008
      3.27020      5.75981      5.86405        -0.000618     -0.000671      0.001139
      6.61206      2.47830      4.88049        -0.000008     -0.000219      0.000099
      0.89125     -0.69775      5.58285         0.000041      0.000024     -0.000003
      5.61378     -1.81329      6.76017         0.000261      0.000064      0.000020
      0.00931      4.82267      5.52812        -0.000092     -0.000117     -0.000059
      1.04660      8.75618      3.81146        -0.000038      0.000351      0.000087
      3.23880      1.43640      4.43155        -0.000065      0.000187      0.000144
      5.76311      7.64464      5.01293         0.000020     -0.000335     -0.000019
      5.94605     -0.78359      4.34240         0.000195     -0.000138     -0.000182
     -0.90676      5.91626      1.54224        -0.000162      0.000331      0.000034
      4.49648      6.92079      1.95096         0.000377     -0.000122      0.000061
     -0.34883      6.66807     10.25944         0.000014     -0.000090     -0.000104
      3.47013      2.93911      3.64838         0.000241     -0.000394      0.000120
      2.16032      0.09074      8.63926        -0.000089      0.000427      0.000025
      7.54292      1.11562      9.03388         0.000031      0.000097      0.000075
      3.16381      4.31279      6.73977        -0.000174      0.000430     -0.000056
      7.02498      0.56254      0.13500         0.000105     -0.000459     -0.000019
      4.18851      8.29499      5.04471        -0.000352      0.000647      0.000179
      2.48577     -1.28859      5.50857         0.000034     -0.000083      0.000044
      6.70080      1.94047      3.26402        -0.000045      0.000234     -0.000057
     -0.10408      5.31718      7.15118         0.000029     -0.000340      0.000084
      1.55443      6.15341      3.91779         0.000093      0.000148      0.000124
      2.52038      7.48183      8.31240         0.000326     -0.000251     -0.000468
      5.13812      3.75400      0.38244        -0.000189      0.000082      0.000149
      6.10331      5.08078      4.77503         0.000217     -0.000322     -0.000164
      1.49386      3.34029     10.07386        -0.000053     -0.000117      0.000180
      4.15795     -0.31192      2.20271         0.000075     -0.000086     -0.000142
      5.02770      0.96415      6.57082        -0.000043      0.000049      0.000080
      5.69956      4.44439      9.21914         0.000055     -0.000083     -0.000076
     -1.59902      9.17439      2.98669        -0.000141      0.000041     -0.000195
      0.58877      2.05848      5.70687         0.000161     -0.000001      0.000153
      1.03760      2.78925      1.27688         0.000562     -0.000243     -0.000167
      8.14712     -2.13610      7.49713        -0.000161     -0.000080     -0.000116
 -----------------------------------------------------------------------------------
    total drift:                                0.001410     -0.002683      0.002637
```

Strain 5 is ε₅ = 1.5%.

```
point 1
DAV:  12    -0.848297234438E+03   -0.94631E-07   -0.13019E-05  5115   0.134E-02
   1 F= -.84829723E+03 E0= -.84829723E+03  d E =-.265261-134
  in kB      -1.04392    -0.41343     0.37687     0.39864     0.04368    -7.80079
  largest force 106.2 meV/Å
point 2
DAV:  10    -0.848304047333E+03   -0.87542E-06   -0.11349E-05  4785   0.101E-02
   1 F= -.84830405E+03 E0= -.84830405E+03  d E =-.540338E-88
  in kB      -1.49551     0.00137    -0.46516     0.22678     0.43005    -5.72769
  largest force 25.3 meV/Å
point 3
DAV:  10    -0.848304499515E+03   -0.40813E-06   -0.67352E-06  4155   0.900E-03
   1 F= -.84830450E+03 E0= -.84830450E+03  d E =-.673746E-83
  in kB      -1.12637    -0.49117    -0.58240     0.46364     0.10520    -6.02848
  largest force 14.5 meV/Å
point 4
DAV:   8    -0.848304946550E+03   -0.18164E-05   -0.20626E-05  6195   0.166E-02
   1 F= -.84830495E+03 E0= -.84830495E+03  d E =-.509445E-79
  in kB      -1.33576    -0.45477    -0.42711     0.44728     0.22247    -6.19118
  largest force 6.9 meV/Å
point 5
DAV:  14    -0.848305023385E+03   -0.47730E-08   -0.81879E-08  2625   0.167E-03
   1 F= -.84830502E+03 E0= -.84830502E+03  d E =-.419732E-76
  in kB      -1.34610    -0.36997    -0.46521     0.37144     0.27670    -6.09129
  largest force 4.2 meV/Å
point 6
DAV:  14    -0.848305046867E+03   -0.10983E-07   -0.10575E-07  2520   0.186E-03
   1 F= -.84830505E+03 E0= -.84830505E+03  d E =-.455854E-74
  in kB      -1.33670    -0.38700    -0.47869     0.38997     0.26127    -6.07347
  largest force 1.9 meV/Å
point 7
DAV:  14    -0.848305046885E+03    0.93860E-09   -0.43976E-09  2520   0.402E-04
   1 F= -.84830505E+03 E0= -.84830505E+03  d E =-.486102E-72
  in kB      -1.33667    -0.38713    -0.47856     0.38993     0.26137    -6.07362
  largest force 2.0 meV/Å
```

The last point's cell, positions and forces are:

```
  volume of cell :      970.09
      direct lattice vectors                 reciprocal lattice vectors
     8.669295700  0.001186200  0.064716100     0.115276291  0.016640643  0.009518659
    -1.526498400 10.581683400 -0.012285900    -0.000237798  0.094503592  0.030122910
    -0.386370000 -3.370789900 10.572015600    -0.000705935  0.000007959  0.094566080

 POSITION                                       TOTAL-FORCE (eV/Angst)
 -----------------------------------------------------------------------------------
      1.92317      3.61400      3.71618         0.000205     -0.000334     -0.000705
      1.32334      6.13707     10.26510        -0.000322     -0.000135      0.000538
      4.40015      5.50342      2.92671         0.000442      0.000446     -0.001016
      6.80183      3.43234      2.48446         0.000132      0.000381      0.001184
      1.54331      0.08444      1.36093        -0.000134     -0.000120      0.000064
      2.91038      7.52058      2.09198         0.000057     -0.000345     -0.000310
     -0.99834      6.43673      3.20948         0.000198     -0.000338     -0.000228
      3.59573      2.47994      2.06063         0.000372      0.000385      0.000055
      4.59794      6.35475      0.42963        -0.000078      0.000718      0.000676
      5.28660      9.64207      0.97101         0.000326     -0.000247     -0.000774
      0.69734      5.31064      1.57306         0.000077     -0.000157      0.000172
     -0.67873      7.42349      0.77738         0.000029      0.000077      0.000593
      5.44911      1.19445      0.22475        -0.000015     -0.000328     -0.000681
      4.81533      3.77729      6.74449        -0.000437      0.000589      0.000351
      7.43054     -0.24592      9.98960        -0.000520     -0.000306      0.000503
      1.43656     -2.40794      9.42744         0.000077      0.000360      0.000048
      3.12644      4.94791      8.40218        -0.000108     -0.000552      0.000280
      6.01587      1.79163      9.14316         0.000049      0.000428     -0.000796
      2.16710      0.67663     10.29989        -0.000193     -0.000667     -0.000254
      5.17191      7.25287      9.10849         0.000244      0.000537      0.000153
      7.70753      0.63486      7.48516         0.000231     -0.000120     -0.000107
     -0.26660      3.87629      7.99415         0.000191     -0.000233     -0.000694
      3.80204     -0.47503      8.62282        -0.000018      0.000105      0.000408
      2.43729      1.65892      7.86536        -0.000060     -0.000053      0.000535
      7.02703      5.98992      7.26114         0.000038      0.000296     -0.000138
     -0.34905      1.37217      3.20318        -0.000167      0.000018      0.000455
      0.92637      7.86580      6.34853        -0.000369     -0.000052     -0.000935
      3.32939      5.79295      5.90236        -0.000574      0.000460      0.000939
      6.65336      2.52685      4.94819        -0.000100     -0.000704     -0.000133
      0.93222     -0.65633      5.58091        -0.000167      0.000133     -0.000396
      5.65645     -1.76247      6.78748        -0.000374     -0.000411     -0.000146
      0.05451      4.86155      5.56175        -0.000173      0.000302      0.000143
      1.07115      8.77367      3.88576         0.000071      0.000763      0.000413
      3.26518      1.46289      4.48090         0.000171     -0.000124     -0.000768
      5.80121      7.68599      5.11777         0.000003      0.000160      0.000792
      5.98537     -0.74440      4.36723         0.000032      0.000036      0.000625
     -0.89766      5.93490      1.58853        -0.000133      0.000398     -0.001118
      4.50946      6.93616      2.02973        -0.000564     -0.000473      0.001483
     -0.27005      6.74623     10.31338        -0.000049      0.000070     -0.000838
      3.49851      2.96186      3.69171        -0.000651      0.000183      0.001869
      2.22390      0.16146      8.66715         0.000357      0.000214     -0.001245
      7.60919      1.18277      9.09305         0.000546      0.000081      0.000450
      3.21659      4.36310      6.80345         0.000246      0.000053     -0.000852
      7.02717      0.55764      0.18134        -0.000572     -0.000285      0.001283
      4.22599      8.33801      5.14368         0.000462      0.000190     -0.001672
      2.52613     -1.25186      5.50900        -0.000164     -0.000409      0.001450
      6.72638      1.96937      3.33783         0.000218      0.000413     -0.001739
     -0.04722      5.36446      7.18228         0.000002     -0.000201      0.001090
      1.59503      6.17578      3.96112         0.000316     -0.000013     -0.000103
      2.57413      7.55191      8.40227        -0.000197     -0.000197      0.000099
      5.15025      3.74962      0.43461         0.000406     -0.000273     -0.000791
      6.12871      5.12434      4.87421         0.000021     -0.000082      0.000127
      1.57079      3.41719     10.11319        -0.000150     -0.000373     -0.000066
      4.17403     -0.29436      2.22732         0.000239      0.000149     -0.000010
      5.07740      1.01243      6.62025        -0.000170     -0.000086     -0.000074
      5.76775      4.51259      9.29322         0.000210      0.000118      0.000128
     -1.57594      9.19987      3.04554        -0.000043      0.000053     -0.000102
      0.63164      2.09884      5.72507         0.000018     -0.000069      0.000116
      1.03352      2.80699      1.32860         0.000188     -0.000033     -0.000110
      8.21692     -2.08779      7.51974         0.000327     -0.000394     -0.000222
 -----------------------------------------------------------------------------------
    total drift:                                0.001936     -0.000063      0.002636
```

Strain 5 reversed is ε₅ = −1.5%.

```
point 1
DAV:  11    -0.848297136695E+03    0.20812E-05   -0.19696E-05  5685   0.195E-02
   1 F= -.84829714E+03 E0= -.84829714E+03  d E =-.468004-121
  in kB      -1.85518    -2.30606    -3.15934    -0.41532    -0.02968     7.80847
  largest force 105.5 meV/Å
point 2
DAV:   9    -0.848304427193E+03    0.27395E-05   -0.58246E-06  3930   0.214E-02
   1 F= -.84830443E+03 E0= -.84830443E+03  d E =-.280692E-86
  in kB      -1.50863    -2.67007    -2.35141    -0.35625    -0.33882     5.73555
  largest force 20.1 meV/Å
point 3
DAV:   8    -0.848304892484E+03    0.25505E-05   -0.21046E-05  5790   0.224E-02
   1 F= -.84830489E+03 E0= -.84830489E+03  d E =-.101875E-70
  in kB      -1.68242    -2.16790    -2.10805    -0.49696    -0.20154     6.01226
  largest force 8.4 meV/Å
point 4
DAV:   7    -0.848305034554E+03    0.75764E-06   -0.21003E-05  6225   0.296E-02
   1 F= -.84830503E+03 E0= -.84830503E+03  d E =-.453462E-61
  in kB      -1.55555    -2.29606    -2.28686    -0.47773    -0.31123     6.10101
  largest force 7.3 meV/Å
point 5
DAV:  14    -0.848300890958E+03   -0.31840E-07   -0.21591E-07  3165   0.257E-03
   1 F= -.84830089E+03 E0= -.84830089E+03  d E =-.561953E-57
  in kB      -0.98152    -2.64454    -2.74690    -0.44210    -0.56589     6.12509
  largest force 56.5 meV/Å
point 6
DAV:  14    -0.848304906299E+03   -0.24043E-07   -0.21462E-07  3015   0.254E-03
   1 F= -.84830491E+03 E0= -.84830491E+03  d E =-.254035E-56
  in kB      -1.43441    -2.37061    -2.32460    -0.44725    -0.36754     6.02584
  largest force 8.5 meV/Å
point 7
DAV:  14    -0.848305013851E+03   -0.43656E-08   -0.60137E-08  2700   0.147E-03
   1 F= -.84830501E+03 E0= -.84830501E+03  d E =-.839778E-56
  in kB      -1.49775    -2.34464    -2.29716    -0.45036    -0.32947     6.03282
  largest force 4.2 meV/Å
point 8
DAV:  14    -0.848305066227E+03   -0.65302E-08   -0.53684E-08  2535   0.131E-03
   1 F= -.84830507E+03 E0= -.84830507E+03  d E =-.203964E-55
  in kB      -1.53855    -2.31196    -2.26229    -0.45649    -0.30448     6.04005
  largest force 1.5 meV/Å
point 9
DAV:  14    -0.848305066238E+03   -0.84037E-09   -0.23964E-09  2520   0.318E-04
   1 F= -.84830507E+03 E0= -.84830507E+03  d E =-.366830E-55
  in kB      -1.53861    -2.31195    -2.26210    -0.45648    -0.30442     6.04007
  largest force 1.9 meV/Å
```

The last point's cell, positions and forces are:

```
  volume of cell :      970.09
      direct lattice vectors                 reciprocal lattice vectors
     8.669300300  0.001186200 -0.065323300     0.115432047  0.016640643  0.011248971
    -1.526485800 10.581683400  0.010611500     0.000214045  0.094503592  0.030122732
    -0.545002600 -3.370789900 10.579000800     0.000712556  0.000007959  0.094566131

 POSITION                                       TOTAL-FORCE (eV/Angst)
 -----------------------------------------------------------------------------------
      1.87543      3.61935      3.69160         0.000065     -0.000225     -0.000060
      1.16604      6.14165     10.24058        -0.000130     -0.000151      0.000184
      4.37307      5.48811      2.84706        -0.000805      0.000949      0.000327
      6.75764      3.43803      2.38571        -0.000014     -0.000053     -0.000246
      1.51897      0.05812      1.32459        -0.000029     -0.000063      0.000100
      2.88351      7.51650      2.04981         0.000287      0.000147     -0.000250
     -1.04074      6.42368      3.21099         0.000129     -0.000154      0.000089
      3.55841      2.49108      2.01843         0.000080      0.000235     -0.000001
      4.59112      6.37361      0.36753        -0.000068     -0.000115      0.000667
      5.27405      9.63491      0.88519         0.000070     -0.000224     -0.000007
      0.67009      5.30667      1.56172        -0.000044     -0.000061     -0.000207
     -0.69508      7.42750      0.79139         0.000132      0.000065      0.000062
      5.45177      1.19753      0.13955        -0.000027     -0.000247     -0.000112
      4.71111      3.77965      6.67334        -0.000486      0.000114      0.000252
      7.30680     -0.25939      9.86719        -0.000425     -0.000089     -0.000037
      1.27205     -2.39544      9.41801         0.000303      0.000221      0.000211
      3.00087      4.93112      8.34710         0.000118      0.000120     -0.000719
      5.88348      1.78628      9.06100         0.000111      0.000238     -0.000337
      2.00818      0.66062     10.25556        -0.000291     -0.000133     -0.000155
      5.04057      7.26903      9.04587         0.000288      0.000091      0.000016
      7.59994      0.66154      7.38326         0.000074     -0.000047     -0.000022
     -0.38297      3.87281      7.99589         0.000071     -0.000128     -0.000211
      3.66717     -0.47724      8.57012         0.000090      0.000193      0.000128
      2.31714      1.66701      7.83740         0.000029      0.000156     -0.000158
      6.92174      5.99417      7.15699         0.000144      0.000074      0.000362
     -0.40678      1.36744      3.21266        -0.000271      0.000060      0.000152
      0.84090      7.85888      6.33095        -0.000218      0.000275      0.000537
      3.22879      5.80578      5.86248         0.000526     -0.001477     -0.000002
      6.57675      2.51082      4.83861        -0.000271      0.000146     -0.000010
      0.85857     -0.65258      5.56490         0.000160      0.000090     -0.000345
      5.56243     -1.77435      6.69271        -0.000097     -0.000205     -0.000047
     -0.03489      4.87443      5.57582        -0.000196      0.000140     -0.000141
      1.01558      8.79027      3.87984         0.000398     -0.000309      0.000179
      3.20367      1.45673      4.42652         0.000127      0.000006     -0.000128
      5.71681      7.68105      5.02662         0.000033      0.000127      0.000159
      5.91431     -0.73758      4.28493         0.000011     -0.000024      0.000053
     -0.92498      5.93279      1.58561        -0.000194      0.000195      0.000101
      4.48479      6.93517      1.97600        -0.000687      0.000151      0.000499
     -0.43169      6.74169     10.30050         0.000088      0.000022     -0.000431
      3.44817      2.96199      3.65491        -0.000131      0.000167      0.000094
      2.08901      0.16102      8.61610         0.000126     -0.000235     -0.000403
      7.48118      1.18702      8.99790        -0.000140     -0.000020      0.000336
      3.11050      4.36367      6.74096         0.000443      0.000470      0.000069
      7.02980      0.55876      0.09536        -0.000087      0.000091      0.000285
      4.14420      8.33808      5.06598         0.000023     -0.000024      0.000064
      2.45175     -1.24982      5.48648        -0.000010     -0.000139      0.000068
      6.66951      1.96695      3.22234        -0.000057      0.000148     -0.000161
     -0.15241      5.36690      7.20060         0.000275     -0.000196     -0.000258
      1.52290      6.18414      3.94368         0.001479     -0.000766     -0.000932
      2.46117      7.54433      8.35779        -0.000245      0.000479      0.000905
      5.13065      3.75818      0.36552         0.000292     -0.000614     -0.001061
      6.06814      5.11629      4.77713        -0.001384      0.000741      0.000915
      1.41972      3.41299     10.09013         0.000051      0.000016     -0.000239
      4.13826     -0.29012      2.16615         0.000008      0.000097      0.000182
      4.98139      1.00817      6.54410         0.000014     -0.000169     -0.000273
      5.62819      4.51707      9.20837        -0.000051     -0.000044      0.000183
     -1.62177      9.19482      3.07049         0.000384     -0.000172      0.000028
      0.54548      2.10398      5.71557        -0.000293      0.000215     -0.000023
      1.02043      2.80150      1.29551        -0.000075      0.000019      0.000020
      8.09761     -2.08188      7.41589         0.000299     -0.000170     -0.000249
 -----------------------------------------------------------------------------------
    total drift:                                0.002414     -0.001355      0.003633
```

Strain 6 is ε₆ = 1.5%.

```
point 1
DAV:  11    -0.848292762399E+03    0.17524E-05   -0.21039E-05  5700   0.195E-02
   1 F= -.84829276E+03 E0= -.84829276E+03  d E =-.317058-137
  in kB       4.12575     0.86257    -1.17284    -8.74498     1.15350     0.40030
  largest force 251.0 meV/Å
point 2
DAV:  10    -0.848310573551E+03   -0.56057E-06   -0.55047E-06  3930   0.959E-03
   1 F= -.84831057E+03 E0= -.84831057E+03  d E =-.101107E-90
  in kB      -0.46444     0.02349    -1.21440    -4.47436     0.52642     0.31645
  largest force 32.9 meV/Å
point 3
DAV:   8    -0.848310973516E+03    0.70663E-06   -0.16737E-05  5325   0.162E-02
   1 F= -.84831097E+03 E0= -.84831097E+03  d E =-.100565E-84
  in kB      -1.00977     0.49460    -1.32316    -4.61683     0.64272     0.50148
  largest force 16.4 meV/Å
point 4
DAV:   7    -0.848311177753E+03    0.11881E-05   -0.48642E-06  3885   0.185E-02
   1 F= -.84831118E+03 E0= -.84831118E+03  d E =-.324857E-80
  in kB      -0.90940     0.33835    -1.28200    -4.68095     0.60623     0.44252
  largest force 3.8 meV/Å
point 5
DAV:  14    -0.848310089698E+03   -0.10798E-07   -0.15660E-07  2880   0.216E-03
   1 F= -.84831009E+03 E0= -.84831009E+03  d E =-.799274E-73
  in kB      -0.86108     0.19389    -1.19166    -4.66165     0.61851     0.38293
  largest force 16.9 meV/Å
point 6
DAV:  14    -0.848311123273E+03   -0.72469E-08   -0.13182E-07  2880   0.208E-03
   1 F= -.84831112E+03 E0= -.84831112E+03  d E =-.171850E-68
  in kB      -0.85071     0.28161    -1.25504    -4.64314     0.58693     0.41147
  largest force 3.7 meV/Å
point 7
DAV:  14    -0.848311173738E+03   -0.70395E-08   -0.79383E-08  2520   0.163E-03
   1 F= -.84831117E+03 E0= -.84831117E+03  d E =-.354565E-66
  in kB      -0.86809     0.30374    -1.27031    -4.65063     0.59759     0.42412
  largest force 1.7 meV/Å
point 8
DAV:  14    -0.848311173762E+03    0.41109E-09   -0.30454E-09  2520   0.321E-04
   1 F= -.84831117E+03 E0= -.84831117E+03  d E =-.269802E-64
  in kB      -0.86933     0.30267    -1.27130    -4.65066     0.59754     0.42420
  largest force 1.9 meV/Å
```

The last point's cell, positions and forces are:

```
  volume of cell :      970.09
      direct lattice vectors                 reciprocal lattice vectors
     8.669306900  0.066205900 -0.000303600     0.115229357  0.015776423  0.010383231
    -1.447129500 10.570234700 -0.000837200    -0.000720693  0.094508997  0.030121126
    -0.490967200 -3.374282500 10.575508200     0.000003251  0.000007935  0.094560786

 POSITION                                       TOTAL-FORCE (eV/Angst)
 -----------------------------------------------------------------------------------
      1.91680      3.63579      3.71228        -0.000066      0.000633     -0.000223
      1.30392      6.15130     10.25000        -0.001060     -0.001175      0.000245
      4.42032      5.52738      2.89086         0.001636     -0.000048     -0.000907
      6.80283      3.49023      2.43275         0.000844      0.000181     -0.000372
      1.52728      0.07760      1.34241         0.000760      0.001433      0.000292
      2.93682      7.54678      2.06792         0.000332     -0.000360      0.001059
     -0.97129      6.41788      3.20761         0.000543      0.000561      0.000582
      3.59366      2.51738      2.04037         0.000165     -0.000341      0.000113
      4.64305      6.39901      0.40242        -0.000722      0.000055     -0.000038
      5.35494      9.67380      0.92951         0.000757     -0.000265     -0.000979
      0.73680      5.31036      1.56229        -0.000257     -0.000235     -0.000501
     -0.63627      7.42350      0.78489        -0.000221      0.000473      0.000055
      5.44760      1.24123      0.18626        -0.000047      0.000137      0.000420
      4.80780      3.80893      6.71087        -0.000358      0.000253     -0.000644
      7.37403     -0.20872      9.92217        -0.001424      0.000651      0.000871
      1.32825     -2.37988      9.42939         0.001118     -0.000642     -0.000460
      3.10047      4.96062      8.37256         0.000541      0.000151      0.000626
      5.94973      1.83109      9.10427         0.000819      0.001468     -0.000156
      2.09117      0.68137     10.27277         0.000352     -0.000189      0.000660
      5.16266      7.30177      9.08176        -0.000757      0.000181     -0.001084
      7.66316      0.71031      7.43469        -0.000760     -0.001577     -0.000151
     -0.29054      3.86869      7.99431         0.000612     -0.000529     -0.000395
      3.74289     -0.45298      8.59170         0.000531     -0.000248     -0.000171
      2.38762      1.68488      7.84969        -0.000373     -0.000073      0.000452
      7.00623      6.04747      7.21400         0.000678      0.000330      0.000763
     -0.35281      1.36419      3.20558        -0.000174     -0.001096     -0.000066
      0.94450      7.86537      6.34250        -0.001623      0.000101      0.000727
      3.32741      5.82717      5.88188        -0.001731     -0.000085      0.000711
      6.63307      2.56585      4.88950         0.000244      0.000483      0.000360
      0.87572     -0.64437      5.57466        -0.000035      0.001242      0.000025
      5.59870     -1.73098      6.73912        -0.000686      0.000202     -0.000642
      0.04652      4.87256      5.57117        -0.000858     -0.000498     -0.000805
      1.11021      8.79216      3.88672        -0.000183     -0.000434      0.000228
      3.25255      1.48006      4.45138        -0.000148      0.000596      0.000356
      5.82624      7.72166      5.06355         0.000641     -0.000646      0.000759
      5.93743     -0.69228      4.32816         0.000395     -0.000802     -0.000669
     -0.85966      5.92843      1.58279        -0.000435      0.000373      0.000263
      4.53781      6.96777      2.00732         0.000328     -0.000339     -0.000531
     -0.29419      6.74647     10.30353        -0.000361      0.000471      0.000314
      3.49061      2.98605      3.67703         0.000619     -0.000638     -0.000161
      2.16450      0.18052      8.63501        -0.000266      0.000295      0.000164
      7.54780      1.23627      9.04880         0.000467     -0.000289     -0.000384
      3.20710      4.38909      6.76878        -0.000863      0.000939      0.000592
      7.02600      0.60753      0.14455         0.000237     -0.000271     -0.000036
      4.25274      8.37155      5.10104        -0.000659      0.000856      0.000439
      2.47087     -1.23422      5.50307         0.000523     -0.000113     -0.000711
      6.72135      2.02064      3.27461        -0.000660      0.000427      0.000672
     -0.06656      5.36325      7.19552         0.000420     -0.000469     -0.000187
      1.60481      6.19397      3.95396         0.000659      0.000101      0.000207
      2.57893      7.56363      8.37793         0.000589     -0.000237     -0.000569
      5.16441      3.79513      0.40124        -0.000331     -0.000350     -0.000294
      6.13798      5.16366      4.82397        -0.000158     -0.000067     -0.000282
      1.52094      3.42507     10.09919         0.000308      0.000178     -0.000200
      4.15151     -0.25711      2.19942        -0.000231      0.000340      0.000027
      5.03943      1.04419      6.57920         0.000206     -0.000316     -0.000212
      5.73193      4.55847      9.25352        -0.000235     -0.000489      0.000220
     -1.53013      9.18114      3.05803        -0.000096     -0.000020      0.000053
      0.60467      2.10999      5.72017         0.000172     -0.000017     -0.000093
      1.05346      2.80674      1.30451         0.000216     -0.000169     -0.000226
      8.13670     -2.01866      7.47511         0.000068     -0.000083     -0.000106
 -----------------------------------------------------------------------------------
    total drift:                                0.002114     -0.000703      0.002151
```

Strain 6 reversed is ε₆ = −1.5%.

```
point 1
DAV:  11    -0.848293957889E+03    0.85367E-06   -0.18680E-05  5550   0.167E-02
   1 F= -.84829396E+03 E0= -.84829396E+03  d E =-.545490-126
  in kB      -6.83313    -3.52822    -1.77249     8.62886    -1.14428    -0.41423
  largest force 238.4 meV/Å
point 2
DAV:   9    -0.848311319259E+03    0.12282E-05   -0.29828E-05  7410   0.267E-02
   1 F= -.84831132E+03 E0= -.84831132E+03  d E =-.673151E-92
  in kB      -2.54692    -2.73153    -1.73305     4.40210    -0.40135    -0.27148
  largest force 30.4 meV/Å
point 3
DAV:   8    -0.848311697144E+03   -0.70390E-06   -0.17272E-05  5565   0.155E-02
   1 F= -.84831170E+03 E0= -.84831170E+03  d E =-.385167E-77
  in kB      -2.03143    -3.14736    -1.50640     4.67869    -0.61241    -0.52202
  largest force 14.0 meV/Å
point 4
DAV:   7    -0.848311899431E+03    0.13272E-05   -0.52146E-06  4020   0.160E-02
   1 F= -.84831190E+03 E0= -.84831190E+03  d E =-.244861E-73
  in kB      -2.31217    -3.07449    -1.59779     4.73908    -0.52295    -0.42488
  largest force 7.1 meV/Å
point 5
DAV:  14    -0.848300390942E+03   -0.46934E-07   -0.18714E-07  3240   0.241E-03
   1 F= -.84830039E+03 E0= -.84830039E+03  d E =-.171653E-70
  in kB      -3.51433    -2.59015    -1.97151     4.87552     0.11692     0.16225
  largest force 154.1 meV/Å
point 6
DAV:  14    -0.848311839663E+03   -0.36136E-07   -0.33607E-07  3150   0.343E-03
   1 F= -.84831184E+03 E0= -.84831184E+03  d E =-.288846E-65
  in kB      -2.37273    -2.95018    -1.61356     4.68813    -0.47764    -0.36804
  largest force 7.0 meV/Å
point 7
DAV:  14    -0.848311905121E+03   -0.12507E-07   -0.66021E-08  2700   0.149E-03
   1 F= -.84831191E+03 E0= -.84831191E+03  d E =-.238648E-61
  in kB      -2.32685    -3.00458    -1.61185     4.69115    -0.49564    -0.39518
  largest force 2.9 meV/Å
point 8
DAV:  14    -0.848311905152E+03   -0.20555E-08   -0.32721E-09  2520   0.378E-04
   1 F= -.84831191E+03 E0= -.84831191E+03  d E =-.142068E-58
  in kB      -2.32719    -3.00506    -1.61248     4.69106    -0.49563    -0.39520
  largest force 3.2 meV/Å
```

The last point's cell, positions and forces are:

```
  volume of cell :      970.09
      direct lattice vectors                 reciprocal lattice vectors
     8.669289100 -0.063833500 -0.000303600     0.115478981  0.017506735  0.010383231
    -1.605854700 10.593132100 -0.000837200     0.000696940  0.094508819  0.030121127
    -0.440405400 -3.367297300 10.575508200     0.000003370  0.000007984  0.094560786

 POSITION                                       TOTAL-FORCE (eV/Angst)
 -----------------------------------------------------------------------------------
      1.87984      3.59584      3.69597         0.000786     -0.000384      0.000238
      1.18766      6.12794     10.25496        -0.000674      0.001171     -0.000403
      4.34642      5.46799      2.89002        -0.000236     -0.000086     -0.000879
      6.75395      3.38248      2.43826        -0.000748      0.000376      0.000365
      1.53486      0.06515      1.34045        -0.000223     -0.001343     -0.000531
      2.85412      7.49163      2.07158         0.000206     -0.000383     -0.000142
     -1.06756      6.44250      3.21246        -0.000066     -0.000278     -0.000633
      3.56051      2.45514      2.03885        -0.000703     -0.000092     -0.000068
      4.54676      6.32732      0.39855        -0.000054      0.000803      0.000593
      5.20535      9.60241      0.92776        -0.000362     -0.000159      0.000010
      0.63202      5.30783      1.57248        -0.000280      0.000359      0.000186
     -0.73637      7.42835      0.78365         0.000362     -0.000363     -0.000296
      5.45146      1.14867      0.17789         0.001045     -0.000233     -0.000052
      4.72132      3.74865      6.70737        -0.000602      0.000870      0.000057
      7.35770     -0.29392      9.94051         0.002034     -0.000187     -0.002409
      1.38262     -2.42446      9.41227        -0.000791      0.000676      0.001311
      3.02751      4.91769      8.37593        -0.000048     -0.000704     -0.000015
      5.94707      1.74750      9.09838         0.000481     -0.001479      0.000828
      2.08346      0.65521     10.28078         0.000138      0.000132     -0.000681
      5.05102      7.22034      9.07372        -0.000206     -0.000357      0.000402
      7.64501      0.58417      7.43706        -0.000267      0.002064      0.001150
     -0.35909      3.87911      7.99558        -0.000120      0.000085     -0.000058
      3.72805     -0.49830      8.60036        -0.000587      0.000307      0.000243
      2.36765      1.64131      7.85135         0.000787      0.000019     -0.000254
      6.94187      5.93521      7.20434         0.000396     -0.000425     -0.000031
     -0.40152      1.37896      3.20841        -0.000565      0.000938     -0.000142
      0.82382      7.85821      6.33731         0.000210      0.000084     -0.000334
      3.23280      5.77097      5.88176        -0.000016      0.000589      0.000815
      6.59690      2.47060      4.89699         0.000019     -0.000296     -0.000299
      0.91352     -0.66719      5.57172         0.000218     -0.000642     -0.000101
      5.62057     -1.80656      6.74048         0.000432     -0.000030     -0.000324
     -0.02686      4.86327      5.56633         0.000009      0.000390      0.000517
      0.97706      8.77222      3.87945        -0.000021      0.000539      0.000560
      3.21548      1.43842      4.45557         0.000096     -0.000350     -0.000185
      5.69394      7.64694      5.08048        -0.000676      0.000342     -0.000206
      5.96342     -0.78867      4.32379         0.000215      0.000019     -0.000116
     -0.96184      5.93998      1.59090         0.000726     -0.000813     -0.000175
      4.45352      6.90441      2.00103        -0.000954      0.000325      0.000865
     -0.40566      6.74124     10.30791         0.000740     -0.000601     -0.000388
      3.45471      2.93734      3.67012        -0.000380      0.000725      0.000008
      2.14962      0.14199      8.64633         0.000517     -0.000767     -0.000260
      7.54006      1.13381      9.04453        -0.001802     -0.000107      0.001178
      3.12227      4.33731      6.77475         0.000695     -0.000501      0.000153
      7.02993      0.50831      0.13327        -0.000531      0.000730      0.000155
      4.11910      8.30516      5.10788         0.000628     -0.000465      0.000162
      2.50635     -1.26821      5.49322        -0.001173      0.000521      0.000477
      6.67501      1.91676      3.28457         0.000824     -0.000482     -0.000217
     -0.13345      5.36700      7.18743        -0.001012      0.000611      0.000177
      1.51495      6.16488      3.95048         0.000315      0.000061     -0.000036
      2.45645      7.53318      8.38197        -0.000092     -0.000138     -0.000183
      5.11754      3.71080      0.39713         0.000528     -0.000148     -0.000240
      6.05825      5.07781      4.82743         0.000247     -0.000279     -0.000068
      1.46988      3.40548     10.10367         0.000280     -0.000144     -0.000083
      4.16075     -0.32771      2.19385         0.000038      0.000141     -0.000177
      5.01940      0.97688      6.58468         0.000077     -0.000138      0.000007
      5.66423      4.47047      9.24890        -0.000090      0.000060      0.000128
     -1.66699      9.21488      3.05739         0.000286      0.000124     -0.000499
      0.57205      2.09136      5.72081        -0.000176     -0.000180      0.000392
      0.99931      2.80299      1.31956         0.000278     -0.000622     -0.000549
      8.17988     -2.15285      7.45963        -0.000159      0.000113      0.000056
 -----------------------------------------------------------------------------------
    total drift:                                0.001668     -0.002557      0.002492
```

### From the stresses to their changes

With a finite basis, VASP's normal stresses carry an offset, which its energies don't, and which falls as one over the volume. It can be read from any strain that changes the volume, provided that both its cells settled and stayed in the same state. Between the two signs, Simpson's rule gives the work per volume as (σ₊ + 4σ₀ + σ₋)·ε/3, and the excess of that over the rise in energy per volume, divided by the change in relative volume, is the offset.

| strain | work (MPa) | rise in energy (MPa) | change in relative volume | offset (GPa) |
| --- | --- | --- | --- | --- |
| 1 | 3.01 | -0.11 | 0.020 | 0.156 |
| 2 | 2.53 | -0.62 | 0.020 | 0.157 |
| 3 | 2.96 | -0.26 | 0.020 | 0.161 |

Their median, 0.157 GPa, times the unstrained volume over the cell's own, is taken off every normal stress from here on. The values span 0.005 GPa. That leaves the unstrained cell with a stress of 0.005 -0.011 0.000 -0.002 -0.002 0.001 GPa.

Strain 1. Less the offset, the relaxed stress is 0.698 0.399 0.474 -0.009 -0.007 -0.047 GPa, and the opposite strain's -0.759 -0.439 -0.516 0.014 0.010 0.047. Half their difference is 0.728 0.419 0.495 -0.011 -0.008 -0.047 GPa. From the first points, with the atoms clamped, it is 1.862 0.581 0.555 -0.031 -0.029 -0.365 GPa. The atoms relaxed away from where the strain put them. Taking half the difference between the two signs, the root mean square and the largest shift of each element are, in mÅ: O 13.9 and 35.3; Se 4.8 and 6.8; Sr 13.2 and 15.3; Ba 3.6 and 3.9; Pb 14.6 and 15.3.

Strain 2. Less the offset, the relaxed stress is 0.408 1.063 0.333 -0.051 -0.061 -0.103 GPa, and the opposite strain's -0.431 -1.205 -0.369 0.045 0.067 0.121. Half their difference is 0.420 1.134 0.351 -0.048 -0.064 -0.112 GPa. From the first points, with the atoms clamped, it is 0.581 2.116 0.741 -0.397 -0.065 -0.146 GPa. The atoms relaxed away from where the strain put them. Taking half the difference between the two signs, the root mean square and the largest shift of each element are, in mÅ: O 10.5 and 24.0; Se 6.4 and 8.5; Sr 10.5 and 12.6; Ba 3.1 and 3.5; Pb 18.4 and 18.6.

Strain 3. Less the offset, the relaxed stress is 0.480 0.324 1.010 -0.142 -0.061 -0.010 GPa, and the opposite strain's -0.506 -0.377 -1.066 0.145 0.056 0.012. Half their difference is 0.493 0.351 1.038 -0.144 -0.058 -0.011 GPa. From the first points, with the atoms clamped, it is 0.555 0.741 2.359 -0.018 -0.120 -0.019 GPa. The atoms relaxed away from where the strain put them. Taking half the difference between the two signs, the root mean square and the largest shift of each element are, in mÅ: O 13.2 and 21.7; Se 7.6 and 10.1; Sr 5.9 and 6.5; Ba 6.1 and 8.1; Pb 8.6 and 8.6.

Strain 4. Less the offset, the relaxed stress is -0.020 -0.093 -0.232 0.390 -0.025 -0.056 GPa, and the opposite strain's 0.010 0.051 0.203 -0.400 0.028 0.058. Half their difference is -0.015 -0.072 -0.217 0.395 -0.027 -0.057 GPa. From the first points, with the atoms clamped, it is -0.046 -0.595 -0.027 1.089 -0.004 -0.115 GPa. The atoms relaxed away from where the strain put them. Taking half the difference between the two signs, the root mean square and the largest shift of each element are, in mÅ: O 14.0 and 29.7; Se 5.3 and 7.5; Sr 13.3 and 14.7; Ba 3.5 and 4.9; Pb 18.0 and 18.7.

Strain 5. Less the offset, the relaxed stress is -0.024 -0.119 -0.110 -0.026 0.607 -0.039 GPa, and the opposite strain's -0.004 0.074 0.069 0.030 -0.604 0.046. Half their difference is -0.010 -0.096 -0.089 -0.028 0.606 -0.042 GPa. From the first points, with the atoms clamped, it is -0.041 -0.095 -0.177 -0.004 0.780 -0.041 GPa. The atoms relaxed away from where the strain put them. Taking half the difference between the two signs, the root mean square and the largest shift of each element are, in mÅ: O 8.4 and 15.5; Se 8.8 and 10.0; Sr 8.3 and 9.0; Ba 2.5 and 2.6; Pb 10.1 and 10.4.

Strain 6. Less the offset, the relaxed stress is -0.071 -0.188 -0.030 -0.060 -0.042 0.465 GPa, and the opposite strain's 0.075 0.143 0.004 0.050 0.040 -0.469. Half their difference is -0.073 -0.165 -0.017 -0.055 -0.041 0.467 GPa. From the first points, with the atoms clamped, it is -0.548 -0.220 -0.030 -0.115 -0.041 0.869 GPa. The atoms relaxed away from where the strain put them. Taking half the difference between the two signs, the root mean square and the largest shift of each element are, in mÅ: O 10.1 and 18.6; Se 8.6 and 10.6; Sr 5.1 and 6.3; Ba 4.5 and 5.5; Pb 11.3 and 11.4.

### Checks

The energies give a second estimate of each strain's stiffness, ε·Cε/|ε|², which owes nothing to the stresses. It can be much noisier, since the number of plane waves changes in steps with the cell, and so is only a check against gross errors. The sag is the work done on a cell, by the trapezoid rule, less its rise in energy, as a mean over the two signs. It is near zero if the response is linear, and large if the atoms or electrons fell into another state.

| strain | stiffness from the stresses (GPa) | from the energies (GPa) | mean sag (meV/atom) | largest shift of an atom (mÅ) | largest stress that the fit misses (GPa) |
| --- | --- | --- | --- | --- | --- |
| 1 | 72.8 | 73.4 | -0.003 | 39.8 | 0.001 |
| 2 | 113.4 | 112.8 | 0.003 | 28.3 | 0.001 |
| 3 | 103.8 | 104.6 | -0.004 | 25.3 | 0.001 |
| 4 | 26.3 | 26.3 | 0.000 | 35.2 | 0.001 |
| 5 | 40.4 | 40.7 | -0.004 | 20.3 | 0.001 |
| 6 | 31.1 | 31.2 | 0.000 | 24.4 | 0.001 |

To test the k-mesh, strain 1's relaxed cells were calculated again on a 3×3×3 mesh, without relaxing further. Less the offset, the stress came out, in GPa, as:

```
strain 1          0.6977 0.3995 0.4741 -0.0085 -0.0070 -0.0478
strain 1 reversed -0.7585 -0.4379 -0.5159 0.0139 0.0094 0.0466
```

Divided by the strain's smallest component, 1%, the change in half their difference moves a constant by at most 0.03 GPa.

To test the strain's size, strain 6 was repeated at half of it.

For ε₆ = 0.75%, the points were:

```
point 1
DAV:  11    -0.848322714638E+03    0.18608E-05   -0.21237E-05  5700   0.196E-02
   1 F= -.84832271E+03 E0= -.84832271E+03  d E =-.195649-138
  in kB       1.21879    -0.29976    -1.36206    -4.36591     0.59319     0.21688
  largest force 123.5 meV/Å
point 2
DAV:   8    -0.848327122929E+03   -0.91716E-06   -0.16254E-05  5115   0.142E-02
   1 F= -.84832712E+03 E0= -.84832712E+03  d E =-.821718E-94
  in kB      -1.06793    -0.72190    -1.40506    -2.25082     0.26697     0.16869
  largest force 15.5 meV/Å
point 3
DAV:   7    -0.848327230195E+03    0.13570E-05   -0.58493E-06  3870   0.161E-02
   1 F= -.84832723E+03 E0= -.84832723E+03  d E =-.344141E-86
  in kB      -1.34152    -0.51345    -1.50582    -2.34080     0.33019     0.26862
  largest force 6.5 meV/Å
point 4
DAV:   7    -0.848327226213E+03    0.36008E-06   -0.31176E-06  3375   0.114E-02
   1 F= -.84832723E+03 E0= -.84832723E+03  d E =-.600136E-82
  in kB      -1.26149    -0.54800    -1.50648    -2.38824     0.30190     0.25357
  largest force 2.9 meV/Å
point 5
DAV:  14    -0.848327140823E+03    0.48094E-08   -0.13731E-07  2880   0.224E-03
   1 F= -.84832714E+03 E0= -.84832714E+03  d E =-.147629E-76
  in kB      -1.06179    -0.67556    -1.48718    -2.47529     0.24965     0.19598
  largest force 15.3 meV/Å
point 6
DAV:  14    -0.848327269245E+03   -0.33651E-08   -0.72228E-08  2640   0.149E-03
   1 F= -.84832727E+03 E0= -.84832727E+03  d E =-.305733E-74
  in kB      -1.15996    -0.62295    -1.47687    -2.41306     0.28203     0.21854
  largest force 6.3 meV/Å
point 7
DAV:  14    -0.848327278942E+03   -0.91277E-08   -0.94173E-08  2520   0.184E-03
   1 F= -.84832728E+03 E0= -.84832728E+03  d E =-.119357E-72
  in kB      -1.25689    -0.57362    -1.47687    -2.33307     0.30035     0.23670
  largest force 2.9 meV/Å
point 8
DAV:  14    -0.848327278952E+03    0.10914E-09   -0.23104E-09  2520   0.316E-04
   1 F= -.84832728E+03 E0= -.84832728E+03  d E =-.599227E-71
  in kB      -1.25686    -0.57337    -1.47635    -2.33314     0.30030     0.23661
  largest force 3.0 meV/Å
```

For ε₆ = −0.75%, the points were:

```
point 1
DAV:  11    -0.848323144304E+03    0.35889E-06   -0.13355E-05  4995   0.150E-02
   1 F= -.84832314E+03 E0= -.84832314E+03  d E =-.159215-141
  in kB      -4.30077    -2.53814    -1.70208     4.31840    -0.55471    -0.19249
  largest force 120.7 meV/Å
point 2
DAV:   7    -0.848327524513E+03    0.50241E-06   -0.29075E-05  6390   0.352E-02
   1 F= -.84832752E+03 E0= -.84832752E+03  d E =-.940751E-95
  in kB      -2.11841    -2.16027    -1.70442     2.17239    -0.19780    -0.13361
  largest force 15.4 meV/Å
point 3
DAV:   8    -0.848327430434E+03   -0.40047E-07   -0.10964E-05  4530   0.128E-02
   1 F= -.84832743E+03 E0= -.84832743E+03  d E =-.481997E-73
  in kB      -1.81665    -2.12303    -1.66623     2.14479    -0.20146    -0.16017
  largest force 9.3 meV/Å
point 4
DAV:   7    -0.848327634222E+03    0.16273E-05   -0.66529E-06  4020   0.171E-02
   1 F= -.84832763E+03 E0= -.84832763E+03  d E =-.115120E-67
  in kB      -1.81260    -2.24044    -1.63177     2.26578    -0.23738    -0.21045
  largest force 12.4 meV/Å
point 5
DAV:  14    -0.848325463040E+03   -0.43332E-07   -0.27534E-07  3060   0.306E-03
   1 F= -.84832546E+03 E0= -.84832546E+03  d E =-.559248E-60
  in kB      -1.99028    -2.62765    -1.57019     2.69772    -0.32149    -0.33270
  largest force 29.5 meV/Å
point 6
DAV:  14    -0.848327654399E+03   -0.26088E-07   -0.21161E-07  2910   0.247E-03
   1 F= -.84832765E+03 E0= -.84832765E+03  d E =-.106668E-60
  in kB      -2.00567    -2.29660    -1.58517     2.39091    -0.27551    -0.21670
  largest force 5.3 meV/Å
point 7
DAV:  14    -0.848327703547E+03   -0.64028E-08   -0.85810E-08  2580   0.173E-03
   1 F= -.84832770E+03 E0= -.84832770E+03  d E =-.247579E-59
  in kB      -1.97645    -2.29789    -1.60637     2.35833    -0.26631    -0.21080
  largest force 1.2 meV/Å
point 8
DAV:  14    -0.848327703560E+03   -0.27285E-09   -0.30998E-09  2520   0.335E-04
   1 F= -.84832770E+03 E0= -.84832770E+03  d E =-.405816E-58
  in kB      -1.97677    -2.29810    -1.60680     2.35830    -0.26645    -0.21072
  largest force 1.5 meV/Å
```

Less the offset, the relaxed stress is -0.032 -0.100 -0.010 -0.030 -0.024 0.233 GPa, and the opposite strain's 0.040 0.072 0.003 0.027 0.021 -0.236. Half their difference is -0.036 -0.086 -0.007 -0.028 -0.022 0.235 GPa. Doubled, that is -0.072 -0.172 -0.013 -0.057 -0.045 0.469 GPa, against the whole strain's -0.073 -0.165 -0.017 -0.055 -0.041 0.467. The difference has a part of 0.0007 GPa that is common to the three normal stresses, and at most 0.0064 GPa besides. The first is read as noise in the pressure, which any strain would have, and over a normal strain of 1% it is 0.07 GPa in a constant. The second holds noise as well as any curvature, and over the whole strain's smallest component, 1.5%, it is 0.42 GPa.

### The tensor

A least-squares fit of a tensor with the crystal's symmetry to all these stresses has 15 to spare. It leaves at most 0.13 GPa unexplained in a constant, and a standard deviation of 0.09 GPa. With the atoms relaxed it is, in GPa:

```
    72.8     41.9     49.4     -1.0     -0.7     -4.8
    41.9    113.4     35.1     -4.8     -6.4    -11.1
    49.4     35.1    103.8    -14.5     -5.9     -1.1
    -1.0     -4.8    -14.5     26.3     -1.8     -3.7
    -0.7     -6.4     -5.9     -1.8     40.4     -2.8
    -4.8    -11.1     -1.1     -3.7     -2.8     31.1
```

With the atoms clamped it is:

```
   186.2     58.1     55.5     -3.1     -2.8    -36.5
    58.1    211.6     74.1    -39.7     -6.4    -14.6
    55.5     74.1    235.9     -1.8    -11.9     -2.0
    -3.1    -39.7     -1.8     72.6     -0.2     -7.7
    -2.8     -6.4    -11.9     -0.2     52.0     -2.7
   -36.5    -14.6     -2.0     -7.7     -2.7     57.9
```

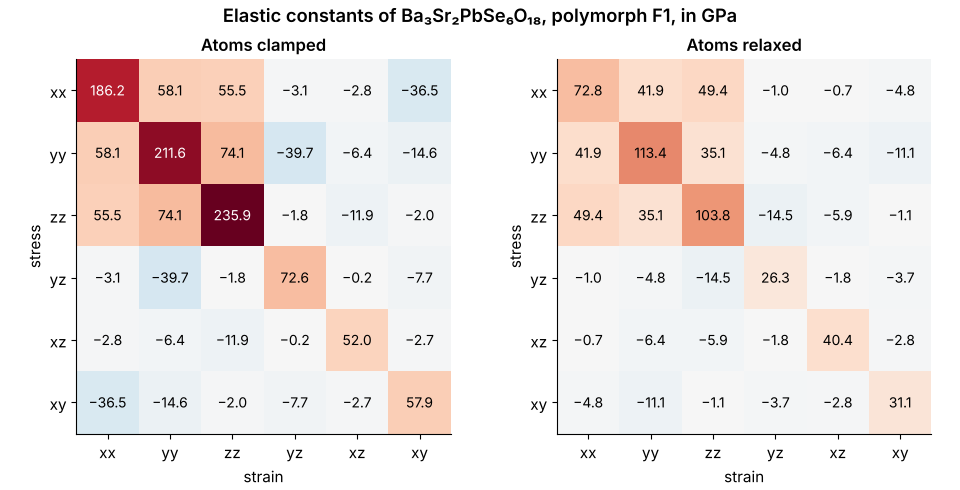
The elastic constants of polymorph F1 in GPa, with the atoms carried along by the strain (left) and after they relax (right). The atoms' own relaxation lowers the six diagonal constants by 22 to 64%.

The error bar of a constant is taken as the root of the summed squares of the fit's scatter, the change with the mesh and the change with the size of the strain, which is √(0.09² + 0.03² + 0.42²) = 0.43 GPa. A constant with an index of 1, 2 or 3 also has the noise in the pressure, which makes √(0.43² + 0.07²) = 0.44 GPa. It covers those alone, as far as the runs here test them. It leaves out the cutoff, the Fourier grids, the limit on forces, the stress left in the unstrained cell, the functional's error and the effect of temperature.

A crystal is mechanically stable if every strain costs energy, which needs all six eigenvalues to be positive in Kelvin's form, where each shear's row and column is multiplied by √2. They are 27.3, 47.9, 57.6, 82.0, 84.4 and 186.5 GPa. It is mechanically stable, since the tensor's least eigenvalue is 27.3 GPa, for a strain in the proportions ε₁ = 1, ε₂ = −0.3, ε₃ = −0.71, ε₄ = −0.95, ε₅ = −0.29, ε₆ = −0.2. This tests uniform strains only. The atoms relax within each strained cell's own size and symmetry, so an unstable vibration need not show.

### A polycrystal's moduli

The compliance is the tensor's inverse. In 1/TPa it is:

```
   24.22    -6.08   -10.44    -6.00    -2.32     0.28
   -6.08    11.83    -0.64     2.22     2.03     3.69
  -10.44    -0.64    16.14     8.50     2.46    -0.03
   -6.00     2.22     8.50    43.89     3.88     5.74
   -2.32     2.03     2.46     3.88    25.80     3.22
    0.28     3.69    -0.03     5.74     3.22    34.44
```

Voigt's bound gives every grain the same strain. With A = C₁₁ + C₂₂ + C₃₃ = 290.1, B = C₁₂ + C₁₃ + C₂₃ = 126.4 and D = C₄₄ + C₅₅ + C₆₆ = 97.8 GPa, the bulk modulus is (A + 2B)/9 = 60.3 GPa and the shear modulus (A − B + 3D)/15 = 30.5 GPa. Reuss's bound gives every grain the same stress. The same sums of the compliance are A′ = 52.19, B′ = -17.16 and D′ = 104.13 per TPa, so the bulk modulus is 1/(A′ + 2B′) = 55.9 GPa and the shear modulus 15/(4A′ − 4B′ + 3D′) = 25.4 GPa.

Hill's means of the two bounds are K = 58.1 GPa and G = 28.0 GPa. Young's modulus is then 9KG/(3K + G) = 72.3 GPa, and Poisson's ratio (3K − 2G)/(6K + 2G) = 0.293. The universal index of anisotropy comes from the ratios of the bounds, as 5 × 30.481/25.434 + 60.318/55.932 − 6 = 1.07, where an isotropic solid has 0.

Pugh's ratio K/G is 2.08. The larger it is, the more easily the crystal shears for its resistance to compression.

### How it depends on direction

Written with four indices, C_ijkl is the entry of Voigt's matrix, and S_ijkl is that of the compliance above, halved for each of its two pairs of indices that is a shear. Along a unit vector n, Young's modulus is 1/(S_ijkl n_i n_j n_k n_l), and the linear compressibility, by which a pressure shortens that direction, is S_ijkk n_i n_j. The shear modulus and Poisson's ratio also depend on a second direction at right angles, so the table has their ranges. The squares of the three sound speeds are the eigenvalues of C_ijkl n_j n_l over the density. The directions are those of the conventional cell.

| direction | Young's modulus (GPa) | linear compressibility (1/TPa) | shear modulus (GPa) | Poisson's ratio | sound speeds (km/s) |
| --- | --- | --- | --- | --- | --- |
| [1 0 0] | 41.3 | 7.70 | 28.2 to 40.4 | 0.19 to 0.49 | 2.37, 2.78, 3.71 |
| [0 1 0] | 92.7 | 4.61 | 21.1 to 30.9 | 0.06 to 0.51 | 2.11, 2.43, 4.75 |
| [0 0 1] | 81.8 | 3.67 | 22.1 to 40.0 | 0.04 to 0.66 | 2.15, 2.75, 4.71 |
| [1 1 0] | 65.9 | 7.75 | 20.4 to 27.3 | 0.23 to 0.26 | 2.26, 2.28, 4.14 |
| [1 −1 0] | 81.3 | 4.38 | 20.4 to 32.5 | 0.11 to 0.53 | 2.10, 2.56, 4.69 |
| [1 0 1] | 97.0 | 5.53 | 18.4 to 25.5 | 0.19 to 0.28 | 2.15, 2.27, 4.61 |
| [1 0 −1] | 97.5 | 4.89 | 17.4 to 29.5 | 0.08 to 0.45 | 1.91, 2.37, 4.80 |
| [0 1 1] | 46.7 | 6.68 | 25.0 to 39.5 | 0.23 to 0.46 | 2.22, 2.76, 4.09 |
| [0 1 −1] | 80.0 | 2.73 | 32.9 to 41.4 | 0.38 to 0.40 | 2.54, 2.81, 4.67 |
| [1 1 1] | 48.7 | 9.02 | 18.9 to 33.9 | 0.21 to 0.35 | 2.06, 2.54, 3.80 |
| [1 1 −1] | 85.0 | 4.27 | 23.8 to 35.1 | 0.15 to 0.48 | 2.21, 2.63, 4.66 |
| [1 −1 1] | 83.4 | 3.19 | 25.3 to 40.2 | 0.14 to 0.59 | 2.34, 2.77, 4.69 |
| [1 −1 −1] | 84.7 | 5.47 | 13.7 to 42.2 | 0.10 to 0.43 | 1.60, 2.82, 4.55 |

Over all directions, given as Cartesian unit vectors, Young's modulus runs from 40.4 GPa along (0.13, 0.58, 0.80) to 106.0 GPa along (-0.50, -0.26, 0.83), and the linear compressibility runs from 2.63 per TPa along (-0.15, 0.74, -0.65) to 9.78 per TPa along (0.73, 0.53, 0.43). The shear modulus runs from 13.7 to 42.2 GPa, and Poisson's ratio from -0.01 to 0.69.

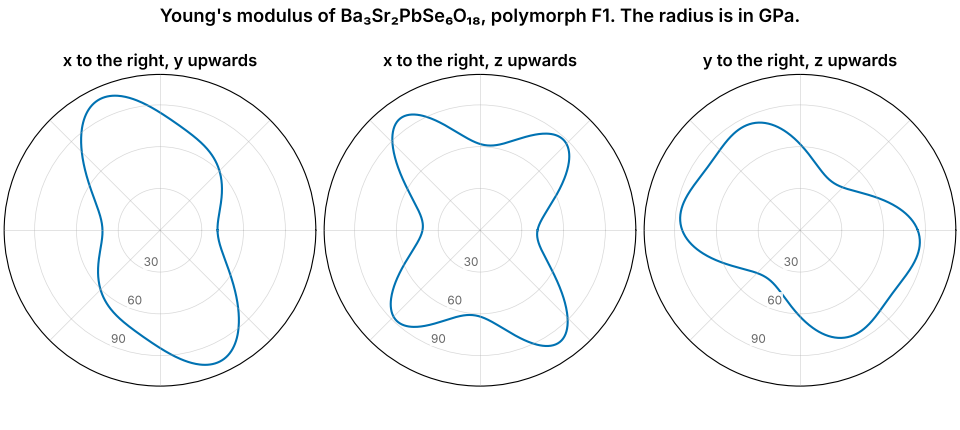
Young's modulus of polymorph F1 along each direction in the three Cartesian planes. An isotropic solid would give three equal circles. Over all directions, in these planes or not, it runs from 40.4 to 106.0 GPa.

### Sound and the Debye temperature

With the standard atomic masses, the cell's 3112.46 u in 970.14 Å³ make a density ρ of 5.327 g/cm³. In a polycrystal the longitudinal speed is √((K + 4G/3)/ρ) = 4.232 km/s and the transverse √(G/ρ) = 2.291 km/s. With these as v_l and v_t, Debye's mean speed is v = [(2/v_t³ + 1/v_l³)/3]^(−1/3) = 2.556 km/s. Averaging the single crystal's own 1/v³ over directions gives 2.514 km/s instead. With 60 atoms in the cell, Debye's wave number is k_D = (6π² N/V)^(1/3) = 1.5414 per Å, and the Debye temperature is ħ k_D v/k_B = 301 K. It governs the lattice's heat capacity at low temperatures, and ignores the optical branches.

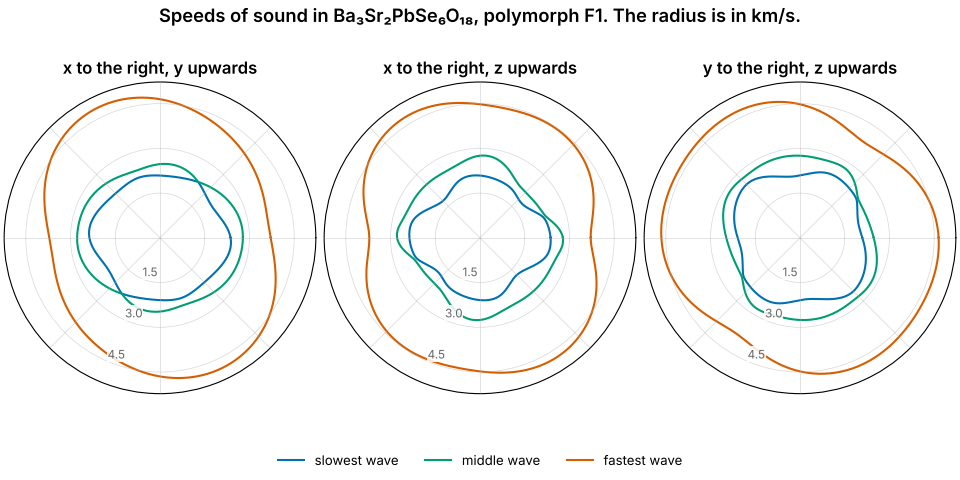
The phase speeds of the three sound waves of polymorph F1 along each direction in the three Cartesian planes. In these planes the slowest falls to 1.75 km/s, and the fastest reaches 4.84 km/s.

For error bars, the working above was repeated on 1,000 tensors. In each, every independent constant was shifted by a Gaussian draw with a standard deviation of 0.43 GPa. The noise in the pressure, 0.07 GPa, was drawn once for all the constants whose indices are both at most 3, and separately for each that has one such index. Half the range that holds the middle 68% of the results gives K = 58.1 ± 0.2 GPa, G = 28.0 ± 0.2 GPa, a Young's modulus of 72.3 ± 0.5 GPa, a Poisson's ratio of 0.293 ± 0.002, a longitudinal speed of 4.23 ± 0.01 km/s, a transverse speed of 2.29 ± 0.01 km/s and a Debye temperature of 301 ± 1 K. These leave out the uncertainty of Hill's mean itself, which the bounds put within ±2.2 GPa for K and ±2.5 GPa for G.

### Films

A film that is held to a substrate has an equal strain e in its plane and no stress on its faces. Its energy per volume is M e², where M is the plane's biaxial modulus, and its strain along the normal is proportional to e. The tensor gives these for the low-index planes:

| plane | biaxial modulus (GPa) | normal strain over e | energy at a misfit of 2% (meV/atom) |
| --- | --- | --- | --- |
| (1 0 0) | 90.3 | -1.21 | 3.6 |
| (0 1 0) | 115.1 | -0.79 | 4.6 |
| (0 0 1) | 99.9 | -0.84 | 4.0 |
| (1 1 0) | 121.9 | -0.96 | 4.9 |
| (1 0 1) | 143.9 | -0.61 | 5.8 |
| (1 0 −1) | 110.3 | -0.80 | 4.5 |
| (1 −1 0) | 96.5 | -0.91 | 3.9 |
| (0 1 1) | 83.0 | -1.23 | 3.4 |
| (0 1 −1) | 83.2 | -0.80 | 3.4 |
| (1 1 1) | 112.2 | -1.07 | 4.5 |
| (1 1 −1) | 112.0 | -0.79 | 4.5 |
| (1 −1 1) | 105.5 | -0.70 | 4.3 |
| (1 −1 −1) | 111.5 | -0.70 | 4.5 |

### How far to trust it

These are the constants of a perfect crystal at 0 K without vibrations. Warming usually softens a crystal, and pores soften a polycrystal much more. No error bar here covers the functional's own error. The cell has no centre of inversion, so a strain may polarise it. These constants are at zero electric field, and the sound speeds leave out the stiffening that such a polarisation would bring.

## Ideal strength of Ba3Sr2PbSe6O18, polymorph F1

The ideal strength is the highest stress that a perfect crystal bears before it gives way. A real one fails at its flaws far sooner, but the ideal strength sets the limit, and shows which bonds go first and whether shear or tension is the easier way to fail.

This polymorph has several orderings, and the values are for one of them: F1-1, 60 atoms in P1, standing for 42% of the weight at 300 K.

The settings and the unstrained structure are those of the elastic constants: VASP with plane waves up to 600 eV and r²SCAN+rVV10, in a cell of 60 atoms with a 2×2×2 k-mesh. There is no spin polarisation or spin–orbit coupling. A load is applied in steps, each to the last one's relaxed cell. One strain is imposed, and the other five and the atoms relax until those stresses match the unstrained cell's, to forces under 10 meV/Å, or 20 after eight points. A relaxation starts from a guess in the open learned potential PET-OMat, where that stays near the start. That guess could break a bond too soon, so where the stress falls by over 3% straight after its highest, the step is done again without it. A load ends once its stress has fallen by about 2% from its highest, or after twelve steps, or at a step that doesn't settle. So only the first peak is found, which may be a slip or a change of structure rather than a fracture. The first pull is across the most widely spaced planes. The shear slides the most widely spaced planes along their shortest repeat, in one sense only. The cell keeps whatever symmetry the load leaves it, so a weaker way of failing that breaks that symmetry, or needs a larger cell, would be missed. The numbers of k-points and of points in the Fourier grids stay as they were, so along a stretch the k-mesh gets finer and the grids coarser.

For each point the listings have VASP's last cycle, its energy in eV and its stress, and then the largest force. The stress is in kbar, in the order xx, yy, zz, xy, yz, zx, and is positive in compression. In the tables it is multiplied by −0.1 and resolved on the load. It is the true stress, and the strain is the engineering one. Normal stresses first have the finite basis's offset taken off, which is 0.157 GPa, with tension positive, times the unstrained volume over the cell's own. The unstrained cell keeps a stress of 0.005 -0.011 0.000 -0.002 -0.002 0.001 GPa, with tension positive and in the order xx, yy, zz, yz, xz, xy. Indices are the conventional cell's, and Cartesian directions refer to the frame that has x along a and y in the plane of a and b. The unstrained cell's last point was:

```
DAV:  14    -0.848332775879E+03   -0.79672E-09   -0.25856E-09  2520   0.333E-04
   1 F= -.84833278E+03 E0= -.84833278E+03  d E =-.781280E-59
  in kB      -1.62509    -1.46585    -1.57268    -0.01264     0.02120     0.01721
```

Gaps are followed on the k-mesh alone, whose points are in the calculated cell's reciprocal vectors, so the true one may be smaller.

The levels, in eV, are:

```
on the mesh  k = 0.5000 0.0000 0.5000  highest filled 2.7406  lowest empty 6.9377
on the mesh  k = 0.0000 0.0000 0.5000  highest filled 2.7167  lowest empty 6.8995
```

The gap is 6.8995 − 2.7406 = 4.1589 eV.

### The pull across (0 0 1)

In Cartesian axes the pull is along (0.00, 0.00, 1.00). Each step adds a strain of 4% to the last cell. Step 3, where the stress falls, started without a guess.

Step 1:

```
point 1
DAV:  12    -0.847957149375E+03    0.13441E-05   -0.58098E-06  3915   0.140E-02
   1 F= -.84795715E+03 E0= -.84795715E+03  d E =-.223902E-77
  in kB       0.57252     0.49279   -20.95108    -0.42202    -0.84820     0.15022
  largest force 176.3 meV/Å
point 2
DAV:  11    -0.848033320513E+03    0.60003E-06   -0.24519E-06  3615   0.135E-02
   1 F= -.84803332E+03 E0= -.84803332E+03  d E =-.477183E-47
  in kB      -1.63750    -2.89781   -25.68531     0.35299    -0.26089    -0.15565
  largest force 229.9 meV/Å
point 3
DAV:  11    -0.848045248610E+03   -0.57548E-06   -0.24951E-06  3600   0.123E-02
   1 F= -.84804525E+03 E0= -.84804525E+03  d E =-.191943E-38
  in kB      -1.71666    -2.18720   -25.07166     0.27288     0.05849     0.01333
  largest force 189.6 meV/Å
point 4
DAV:  10    -0.848049160041E+03    0.50528E-06   -0.61767E-06  4200   0.110E-02
   1 F= -.84804916E+03 E0= -.84804916E+03  d E =-.910104E-38
  in kB      -1.51922    -1.21235   -24.44951    -0.17578     0.29323     0.13390
  largest force 61.8 meV/Å
point 5
DAV:   9    -0.848051051645E+03    0.20774E-05   -0.32741E-06  3630   0.173E-02
   1 F= -.84805105E+03 E0= -.84805105E+03  d E =-.467519E-35
  in kB      -1.52704    -1.43020   -24.71020    -0.04355     0.10033     0.06159
  largest force 74.2 meV/Å
point 6
DAV:   8    -0.848051212571E+03   -0.77246E-06   -0.15762E-05  5280   0.152E-02
   1 F= -.84805121E+03 E0= -.84805121E+03  d E =-.921934E-32
  in kB      -1.60285    -1.53890   -25.03689     0.04960     0.04998     0.01592
  largest force 39.7 meV/Å
point 7
DAV:   7    -0.848051571645E+03    0.20408E-06   -0.95336E-06  4575   0.236E-02
   1 F= -.84805157E+03 E0= -.84805157E+03  d E =-.727752E-31
  in kB      -1.65061    -1.48072   -25.01369    -0.00499     0.08128     0.03110
  largest force 22.8 meV/Å
point 8
DAV:   9    -0.848050163560E+03    0.16833E-05   -0.28973E-06  3555   0.164E-02
   1 F= -.84805016E+03 E0= -.84805016E+03  d E =-.598073E-31
  in kB      -1.51765    -1.36341   -24.98530    -0.05345     0.12773     0.05941
  largest force 63.8 meV/Å
point 9
DAV:   8    -0.848051590512E+03    0.37773E-06   -0.18606E-05  5550   0.171E-02
   1 F= -.84805159E+03 E0= -.84805159E+03  d E =-.585770E-30
  in kB      -1.54824    -1.39393   -24.88653    -0.02195     0.06369     0.03148
  largest force 11.4 meV/Å
```

The last point's cell, positions and forces are:

```
  volume of cell :      984.11
      direct lattice vectors                 reciprocal lattice vectors
     8.465849936  0.002914957  0.033562614     0.118078867  0.016532136  0.009350785
    -1.488460123 10.571203591  0.105992195    -0.000143325  0.094296060  0.027962597
    -0.412796647 -3.250654092 10.959808666    -0.000360211 -0.000962563  0.090943408

 POSITION                                       TOTAL-FORCE (eV/Angst)
 -----------------------------------------------------------------------------------
      1.81604      3.64454      3.91026         0.000078     -0.001264     -0.001393
      1.31081      6.21203     10.75070         0.004511     -0.001427      0.004942
      4.22567      5.60488      3.17150        -0.001659     -0.006168      0.001474
      6.70037      3.38540      2.48919         0.001513      0.009983     -0.005269
      1.51407      0.07424      1.32899        -0.002563      0.005128      0.005781
      2.78699      7.57740      2.21081         0.000506      0.000282     -0.001352
     -0.95956      6.42652      3.34292        -0.002641     -0.003499     -0.000736
      3.47817      2.53606      2.20939        -0.000131      0.001179     -0.003124
      4.48301      6.32819      0.60661         0.002164     -0.000245     -0.003847
      5.17112      9.64520      1.09745         0.000822     -0.000087      0.000403
      0.71845      5.30182      1.66938         0.000097     -0.001034     -0.000462
     -0.65981      7.40625      0.88695        -0.000075      0.000449      0.001163
      5.28206      1.19275      0.23999         0.001655      0.000357      0.001910
      4.73025      3.81139      7.06520        -0.000110     -0.001074      0.001282
      7.19576     -0.08063     10.39180         0.000800     -0.000998     -0.001175
      1.39548     -2.35030      9.74458        -0.000260      0.002783     -0.004260
      3.03398      5.05718      8.67237         0.000506      0.001517      0.001980
      5.79210      1.92469      9.48410         0.000559     -0.000063     -0.000489
      2.09755      0.76731     10.63821        -0.000149      0.001200      0.001018
      5.00669      7.36834      9.59943        -0.000612      0.000825      0.001357
      7.49238      0.73860      7.84464         0.000651      0.001129     -0.001736
     -0.28831      3.97569      8.35374         0.001678      0.000412      0.001208
      3.72282     -0.37729      8.93062         0.000995      0.000859      0.001026
      2.34618      1.74286      8.18159         0.000393     -0.000585     -0.002223
      6.79974      6.08464      7.60961        -0.001264      0.001235      0.000234
     -0.30463      1.36982      3.37780         0.003214     -0.000335     -0.001846
      0.81285      8.00211      6.79021         0.001343      0.008999     -0.002304
      3.29098      5.78660      6.10978         0.000622     -0.001142     -0.002862
      6.48424      2.61651      5.02934        -0.003295     -0.000459      0.004631
      0.84380     -0.55513      5.76046         0.003001     -0.000488     -0.002041
      5.52587     -1.71981      6.96217         0.001066      0.000625      0.002785
      0.01285      4.96119      5.90063        -0.000458     -0.001793     -0.002742
      1.03576      8.77302      4.25015        -0.002806     -0.001382      0.005623
      3.17929      1.50786      4.64906         0.001720     -0.000619     -0.001182
      5.70341      7.74428      5.37069        -0.000446     -0.001882     -0.000769
      5.82757     -0.69168      4.52316        -0.000195      0.000216      0.000352
     -0.87900      5.92841      1.71373        -0.000390     -0.000148     -0.000772
      4.37986      6.97463      2.18671        -0.000463      0.004791      0.002238
     -0.28167      6.82199     10.79143        -0.002594     -0.005185     -0.000949
      3.39441      3.00481      3.85223         0.000066      0.000361      0.001336
      2.14254      0.25402      9.00048        -0.000590     -0.000013     -0.000902
      7.38515      1.31545      9.44654         0.000546      0.000660      0.000277
      3.13740      4.41397      7.09081        -0.000406     -0.000677     -0.000103
      6.86274      0.56206      0.17097        -0.000065     -0.001209     -0.001524
      4.12401      8.38250      5.42571        -0.001691      0.000356     -0.000583
      2.43059     -1.17095      5.73432        -0.003008     -0.007255      0.000934
      6.57456      1.98822      3.43960        -0.002040     -0.008812      0.000224
     -0.06861      5.45553      7.53069         0.000549      0.001120      0.001931
      1.57710      6.17666      4.14001        -0.000001      0.002307      0.002355
      2.47793      7.66494      8.84106        -0.001130     -0.000966     -0.001859
      5.03961      3.72138      0.43603         0.000121     -0.000573      0.000526
      5.94188      5.21173      5.13740         0.001106      0.000645      0.000611
      1.51217      3.52086     10.53494        -0.000556     -0.000757      0.000076
      4.05941     -0.26914      2.31010        -0.000081      0.000695     -0.003318
      4.94688      1.08549      6.86241         0.000256      0.001005     -0.000075
      5.59214      4.61543      9.70216        -0.000101     -0.000413      0.000751
     -1.53126      9.22206      3.26849         0.000858      0.000906     -0.001820
      0.58324      2.16378      5.97664        -0.000108     -0.000370      0.001175
      0.96651      2.83706      1.41609        -0.000198      0.000375      0.001905
      8.04068     -2.02180      7.75325        -0.001311      0.000525      0.000208
 -----------------------------------------------------------------------------------
    total drift:                                0.001377     -0.000782     -0.001176
```

The levels, in eV, are:

```
on the mesh  k = 0.5000 0.0000 0.5000  highest filled 2.6532  lowest empty 6.8633
on the mesh  k = 0.0000 0.0000 0.5000  highest filled 2.5930  lowest empty 6.8184
```

The gap is 6.8184 − 2.6532 = 4.1652 eV.

Step 2:

```
point 1
DAV:  11    -0.846507904782E+03    0.44112E-06   -0.16397E-05  5445   0.151E-02
   1 F= -.84650790E+03 E0= -.84650790E+03  d E =-.610968E-23
  in kB     -19.88451   -27.41285   -99.51123     1.19726     3.80217     4.96928
  largest force 1318.5 meV/Å
point 2
DAV:  11    -0.847146557663E+03   -0.62173E-06   -0.19987E-06  3600   0.866E-03
   1 F= -.84714656E+03 E0= -.84714656E+03  d E =-.258976E-38
  in kB      -8.34522    -3.84818   -52.90207    -0.22781     4.02750     2.08980
  largest force 153.8 meV/Å
point 3
DAV:  11    -0.847216810414E+03    0.14428E-05   -0.34307E-06  3600   0.106E-02
   1 F= -.84721681E+03 E0= -.84721681E+03  d E =-.118562E-43
  in kB      -2.32940    -0.71629   -48.27472     0.13993     0.28060     0.18099
  largest force 54.9 meV/Å
point 4
DAV:  11    -0.847225300375E+03    0.56766E-06   -0.22620E-06  3600   0.119E-02
   1 F= -.84722530E+03 E0= -.84722530E+03  d E =-.997697E-42
  in kB      -1.13279    -1.25217   -44.91855     0.05380    -0.21896    -0.04990
  largest force 59.3 meV/Å
point 5
DAV:   9    -0.847225859222E+03    0.84192E-06   -0.29708E-06  3660   0.137E-02
   1 F= -.84722586E+03 E0= -.84722586E+03  d E =-.105846E-39
  in kB      -1.49733    -1.45737   -44.63407    -0.00237    -0.35165    -0.07905
  largest force 38.1 meV/Å
point 6
DAV:   8    -0.847226397582E+03    0.14744E-05   -0.19728E-05  5655   0.159E-02
   1 F= -.84722640E+03 E0= -.84722640E+03  d E =-.105046E-36
  in kB      -1.59284    -1.42749   -44.92471    -0.02101    -0.21530    -0.17249
  largest force 8.2 meV/Å
```

The last point's cell, positions and forces are:

```
  volume of cell :     1001.77
      direct lattice vectors                 reciprocal lattice vectors
     8.293625208  0.021058417  0.088381507     0.120447631  0.016200149  0.008048557
    -1.435276312 10.562058072  0.219756429    -0.000514139  0.094071182  0.025832171
    -0.339250179 -3.121062848 11.359000619    -0.000927226 -0.001945993  0.087473529

 POSITION                                       TOTAL-FORCE (eV/Angst)
 -----------------------------------------------------------------------------------
      1.77417      3.70426      4.16384        -0.004822      0.001291      0.002709
      1.42105      6.30525     11.25129         0.000006      0.003308     -0.001210
      4.14908      5.69011      3.43114         0.000326      0.000446      0.000397
      6.64686      3.35325      2.57720        -0.000362      0.000375     -0.000546
      1.52346      0.07286      1.33249         0.000372     -0.002219     -0.007809
      2.71526      7.63161      2.41865         0.000813     -0.000271     -0.000198
     -0.85992      6.44027      3.48026         0.001094     -0.000614      0.000545
      3.37490      2.58433      2.39180        -0.000384     -0.002602     -0.007742
      4.37080      6.31928      0.81449        -0.000568     -0.000495     -0.001938
      5.08988      9.68231      1.32514         0.000086      0.000236      0.000101
      0.76380      5.28254      1.76000         0.000037     -0.000125     -0.000587
     -0.61532      7.38167      0.98309         0.000832      0.000138     -0.001522
      5.13727      1.21948      0.33450         0.000260      0.000888     -0.001334
      4.73373      3.87258      7.40595        -0.001108      0.000505      0.000168
      7.10375      0.09358     10.85717         0.002825     -0.002493      0.000401
      1.44142     -2.27273     10.10664        -0.002908      0.002532     -0.000377
      3.07844      5.18447      9.01083         0.000421      0.000194      0.001152
      5.68862      2.07758      9.93243        -0.000400     -0.002870      0.000991
      2.16385      0.90470     11.00335         0.001196      0.000726      0.004636
      4.94589      7.47837     10.18036        -0.001063     -0.000472     -0.005140
      7.36085      0.86932      8.27243        -0.000297      0.001709      0.006732
     -0.22912      4.10136      8.75273        -0.000933     -0.000007      0.001829
      3.74689     -0.27743      9.27042         0.000073     -0.000842      0.000872
      2.35910      1.82187      8.49959        -0.000054     -0.000553      0.000412
      6.68520      6.22165      8.06486         0.000594      0.000226      0.000466
     -0.21370      1.37926      3.52721        -0.000102     -0.000232     -0.000620
      0.80171      8.15126      7.24791         0.000668      0.000397     -0.000467
      3.29966      5.81446      6.39437        -0.000294     -0.000035     -0.000760
      6.42424      2.72974      5.19053         0.001147     -0.000648     -0.002277
      0.80448     -0.45762      5.98939         0.000655     -0.000685      0.000767
      5.50937     -1.64226      7.21321         0.000449      0.002339      0.007265
      0.01527      5.04326      6.25579        -0.000966      0.000792     -0.001021
      1.02488      8.77452      4.63448        -0.001683      0.000631      0.003111
      3.14703      1.56733      4.86250         0.000435     -0.002516      0.001027
      5.67505      7.79993      5.66104         0.005123     -0.001208     -0.002246
      5.73745     -0.62521      4.74254        -0.000347      0.002264     -0.001090
     -0.82668      5.92623      1.84901         0.000174      0.001837      0.000432
      4.30151      7.01360      2.38019        -0.000915      0.001359      0.002023
     -0.16938      6.91651     11.31166        -0.000551     -0.001385      0.007972
      3.34167      3.05587      4.04279         0.002007      0.001570      0.004113
      2.17202      0.36149      9.37187        -0.001337      0.000194     -0.005225
      7.27912      1.46649      9.87201         0.000793      0.001501     -0.006948
      3.14749      4.49061      7.44488         0.000863     -0.001378     -0.001584
      6.71220      0.58061      0.23306         0.001314     -0.000489      0.005670
      4.10751      8.44828      5.78199        -0.002328     -0.001552     -0.003642
      2.38509     -1.08513      5.97733         0.001159     -0.001347     -0.003620
      6.49919      2.02748      3.62788        -0.001832      0.001016      0.003397
     -0.01789      5.55701      7.88712        -0.000621     -0.002238      0.000325
      1.60330      6.20517      4.38030        -0.000354     -0.000006      0.001647
      2.49953      7.77881      9.30659         0.002331     -0.001144     -0.001257
      4.94954      3.72522      0.51798        -0.002320      0.001229      0.001379
      5.84573      5.29908      5.44439         0.000103     -0.000009     -0.001443
      1.55873      3.63852     10.99807        -0.001144      0.000675      0.000463
      3.99040     -0.22765      2.44475        -0.000007      0.000213     -0.000196
      4.89377      1.16971      7.16018         0.000285     -0.000317      0.000430
      5.55123      4.74432     10.18573         0.001470     -0.000386     -0.000623
     -1.45515      9.24553      3.49742        -0.001021     -0.000944     -0.000057
      0.61045      2.23790      6.23926         0.001064      0.001213      0.000081
      0.92686      2.84886      1.48534         0.004326      0.001217     -0.002166
      7.95762     -1.90681      8.12000        -0.004580     -0.000943      0.002128
 -----------------------------------------------------------------------------------
    total drift:                               -0.000276     -0.001445      0.001284
```

The levels, in eV, are:

```
on the mesh  k = 0.5000 0.0000 0.5000  highest filled 2.5548  lowest empty 6.7792
on the mesh  k = 0.0000 0.5000 0.5000  highest filled 2.4856  lowest empty 6.6988
```

The gap is 6.6988 − 2.5548 = 4.1440 eV.

Step 3:

```
point 1
DAV:  10    -0.845225073586E+03    0.23961E-05   -0.19953E-05  6090   0.160E-02
   1 F= -.84522507E+03 E0= -.84522507E+03  d E =-.401969E-16
  in kB     -18.82554   -27.18469  -113.99347     1.31393     4.02346     4.62609
  largest force 1267.9 meV/Å
point 2
DAV:  11    -0.845887692427E+03   -0.10645E-05   -0.23064E-06  3600   0.909E-03
   1 F= -.84588769E+03 E0= -.84588769E+03  d E =-.136391-120
  in kB      -7.45659    -2.99086   -66.69677     0.32582     3.47589     2.29923
  largest force 148.7 meV/Å
point 3
DAV:  11    -0.845983365881E+03    0.29668E-05   -0.75648E-06  4185   0.178E-02
   1 F= -.84598337E+03 E0= -.84598337E+03  d E =-.274089-129
  in kB      -2.92320    -1.07435   -61.20016     0.99385    -0.13057     0.81282
  largest force 91.7 meV/Å
point 4
DAV:  12    -0.846030096496E+03    0.71359E-07   -0.30446E-06  3720   0.131E-02
   1 F= -.84603010E+03 E0= -.84603010E+03  d E =-.764450E-11
  in kB      -2.13186    -1.71877   -53.04679     1.67291    -1.40038     0.94603
  largest force 211.3 meV/Å
point 5
DAV:  11    -0.846037541473E+03    0.29113E-06   -0.19608E-05  5280   0.157E-02
   1 F= -.84603754E+03 E0= -.84603754E+03  d E =-.156326E-16
  in kB       0.24751    -1.34365   -45.47041     0.34552    -0.77840    -1.68922
  largest force 305.9 meV/Å
point 6
DAV:  11    -0.846062095679E+03    0.14444E-05   -0.27552E-06  3630   0.149E-02
   1 F= -.84606210E+03 E0= -.84606210E+03  d E =-.464999E-14
  in kB      -1.42775    -1.85703   -47.05766     0.34354    -0.01121    -1.47016
  largest force 63.1 meV/Å
point 7
DAV:  10    -0.846066726257E+03    0.20690E-05   -0.60088E-06  3960   0.131E-02
   1 F= -.84606673E+03 E0= -.84606673E+03  d E =-.273104E-14
  in kB      -3.22181    -1.90606   -46.77896     0.70614    -0.44827     0.99937
  largest force 96.9 meV/Å
point 8
DAV:  10    -0.846070548028E+03    0.29599E-06   -0.10536E-05  4920   0.122E-02
   1 F= -.84607055E+03 E0= -.84607055E+03  d E =-.486983E-15
  in kB      -1.87043    -1.27905   -45.24678     0.01190    -0.34169    -0.11102
  largest force 32.5 meV/Å
point 9
DAV:  10    -0.846069927557E+03   -0.56446E-06   -0.86051E-06  4530   0.102E-02
   1 F= -.84606993E+03 E0= -.84606993E+03  d E =-.324453E-17
  in kB      -1.13328    -1.38437   -44.18318    -0.03612    -0.26546    -1.10458
  largest force 63.7 meV/Å
point 10
DAV:   9    -0.846071571044E+03    0.17063E-05   -0.28296E-05  6525   0.239E-02
   1 F= -.84607157E+03 E0= -.84607157E+03  d E =-.220460E-14
  in kB      -1.52199    -1.34050   -44.81783    -0.03649    -0.26938    -0.28482
  largest force 10.9 meV/Å
```

The last point's cell, positions and forces are:

```
  volume of cell :     1015.48
      direct lattice vectors                 reciprocal lattice vectors
     8.071450052  0.151737501  0.234737899     0.123469247  0.014166462  0.005429686
    -1.227760841 10.569021829  0.343493532    -0.002446553  0.093563499  0.023643984
    -0.175747860 -2.977984194 11.766234000    -0.002391805 -0.003014037  0.084190395

 POSITION                                       TOTAL-FORCE (eV/Angst)
 -----------------------------------------------------------------------------------
      1.82129      3.91943      4.67403        -0.002242      0.001688      0.002979
      1.78240      6.39139     11.59490         0.000989     -0.001844     -0.002325
      4.16366      5.79211      3.68351         0.000088     -0.001929      0.000573
      6.60812      3.51912      2.87704        -0.001260      0.004551     -0.001732
      1.65879      0.03582      1.31141         0.002062      0.001561      0.006685
      2.72915      7.83108      2.90072        -0.001562      0.002845      0.001751
     -0.51591      6.42137      3.60091        -0.000257     -0.001603     -0.004713
      3.20004      2.75947      2.67993         0.001723     -0.000084      0.002932
      4.21219      6.50314      1.09245         0.000060     -0.001451     -0.002218
      5.11550      9.81737      1.60391         0.002590     -0.005617     -0.003010
      0.91465      5.21801      1.68189        -0.003056      0.002090      0.000370
     -0.43221      7.39568      1.10472         0.000376     -0.000596     -0.000336
      4.99013      1.43388      0.71921        -0.001212      0.002217      0.005599
      4.87391      3.95303      7.59745         0.001562     -0.002845     -0.001751
      7.06112      0.36737     11.42609        -0.001953      0.000392     -0.000133
      1.59396     -2.13027     10.49481         0.001953     -0.000392      0.000133
      3.39087      5.28096      9.40572        -0.000060      0.001451      0.002218
      5.64491      2.41472     10.66950        -0.000989      0.001844      0.002325
      2.48769      1.01188     11.39115         0.003056     -0.000459      0.010462
      4.93962      7.79424     10.87325        -0.003056      0.000459     -0.010462
      7.17203      1.17926      8.84326        -0.002062     -0.001561     -0.006685
     -0.03618      4.23668      9.15871        -0.000376      0.000596      0.000336
      3.84069     -0.21880      9.43547         0.001212     -0.002217     -0.005599
      2.48756      1.96673      8.89425        -0.002590      0.005617      0.003010
      6.68841      6.56609      8.81628         0.003056     -0.002090     -0.000370
      0.00178      1.35077      3.48478        -0.002319     -0.000504     -0.003804
      0.99494      8.26498      7.62112         0.001260     -0.004551      0.001732
      3.43940      5.99199      6.81466        -0.000088      0.001929     -0.000573
      6.52722      2.81813      5.46478         0.001664      0.000028      0.003240
      0.75759     -0.28743      6.43516         0.002319      0.000504      0.003804
      5.63077     -1.54439      7.47474        -0.001723      0.000084     -0.002932
      0.04752      5.21099      6.66251         0.000257      0.001603      0.004713
      1.07583      8.96597      5.03339        -0.001664     -0.000028     -0.003240
      3.14639      1.69796      5.14567         0.000040     -0.002463      0.001671
      5.78176      7.86467      5.82413         0.002242     -0.001688     -0.002979
      5.68443     -0.48288      5.00900        -0.000040      0.002463     -0.001671
     -0.61342      5.92840      1.96340         0.003338     -0.000689      0.003537
      4.26750      7.15945      2.67396         0.002026      0.000935      0.000528
      0.23251      7.04848     11.81380        -0.002574      0.000246     -0.004022
      3.31449      3.20282      4.34287        -0.000357      0.000909     -0.002975
      2.33870      0.48956      9.75709        -0.004031     -0.002042     -0.002695
      7.19480      1.75764     10.45060         0.002574     -0.000246      0.004022
      3.33556      4.62465      7.82421        -0.002026     -0.000935     -0.000528
      6.49212      0.72552      0.39759         0.004031      0.002042      0.002695
      4.28857      8.58128      6.15530         0.000357     -0.000909      0.002975
      2.31394     -0.93567      6.26752         0.002347      0.003804     -0.000067
      6.51687      2.15075      3.88715        -0.002347     -0.003804      0.000067
      0.14502      5.70397      8.30003        -0.003338      0.000689     -0.003537
      1.73037      6.40854      4.87264         0.002608     -0.001287      0.001423
      2.71919      7.85646      9.60050        -0.003915      0.001140     -0.000868
      4.88386      3.92764      0.89767         0.003915     -0.001140      0.000868
      5.87269      5.37556      5.62552        -0.002608      0.001287     -0.001423
      1.78607      3.72568     11.32393        -0.000716     -0.001559     -0.003840
      3.90863     -0.03819      2.77378         0.003431     -0.000308     -0.000673
      4.92219      1.25327      7.38089        -0.003431      0.000308      0.000673
      5.64124      5.08044     10.94047         0.000716      0.001559      0.003840
     -1.19436      9.21298      3.55948        -0.002573     -0.001382     -0.001685
      0.72597      2.41938      6.70395         0.002573      0.001382      0.001685
      0.98772      2.80142      1.41693         0.000135     -0.001136     -0.003018
      7.84310     -1.58633      8.73774        -0.000135      0.001136      0.003018
 -----------------------------------------------------------------------------------
    total drift:                               -0.000018     -0.000196      0.000008
```

The levels, in eV, are:

```
on the mesh  k = 0.5000 0.0000 0.5000  highest filled 2.4656  lowest empty 6.7536
on the mesh  k = 0.0000 0.5000 0.5000  highest filled 2.3835  lowest empty 6.6169
```

The gap is 6.6169 − 2.4656 = 4.1513 eV.

Step 4:

```
point 1
DAV:  11    -0.844047985174E+03    0.53849E-06   -0.68596E-06  3680   0.114E-02
   1 F= -.84404799E+03 E0= -.84404799E+03  d E =-.806106E-43
  in kB     -18.67435   -26.12598  -113.79837     0.33641     3.71232     2.41581
  largest force 1229.2 meV/Å
point 2
DAV:  12    -0.844686031984E+03   -0.23166E-05   -0.40726E-06  3624   0.116E-02
   1 F= -.84468603E+03 E0= -.84468603E+03  d E =-.155056E-18
  in kB      -9.19971    -4.16759   -71.26209     0.58542     3.35476     2.63749
  largest force 120.0 meV/Å
point 3
DAV:  11    -0.844799034105E+03    0.26841E-05   -0.34615E-06  3464   0.189E-02
   1 F= -.84479903E+03 E0= -.84479903E+03  d E =-.699668E-24
  in kB      -4.77744    -1.11567   -65.52336     1.25806     0.50955     1.01687
  largest force 69.8 meV/Å
point 4
DAV:  11    -0.844881707443E+03    0.29605E-05   -0.80442E-06  4056   0.191E-02
   1 F= -.84488171E+03 E0= -.84488171E+03  d E =-.162148E-29
  in kB      -3.15224    -0.71046   -60.01879     1.58706    -0.28680     0.53191
  largest force 61.4 meV/Å
point 5
DAV:  10    -0.844949365477E+03    0.12104E-05   -0.14082E-05  4352   0.208E-02
   1 F= -.84494937E+03 E0= -.84494937E+03  d E =-.185293E-38
  in kB      -2.37208    -0.54446   -55.75243     1.13175    -0.57196    -0.45206
  largest force 49.0 meV/Å
point 6
DAV:  11    -0.844996091454E+03    0.27283E-05   -0.47402E-06  3664   0.151E-02
   1 F= -.84499609E+03 E0= -.84499609E+03  d E =-.119753E-43
  in kB      -2.00405    -0.47430   -51.62160     0.48320    -0.34947    -0.52017
  largest force 67.1 meV/Å
point 7
DAV:  11    -0.845030982780E+03    0.12815E-05   -0.27330E-06  3448   0.116E-02
   1 F= -.84503098E+03 E0= -.84503098E+03  d E =-.221853E-51
  in kB      -2.37286    -0.90456   -48.45336     0.32279    -0.15885    -0.45957
  largest force 92.2 meV/Å
point 8
DAV:  11    -0.845059917004E+03    0.21905E-05   -0.80864E-06  4072   0.171E-02
   1 F= -.84505992E+03 E0= -.84505992E+03  d E =-.382152E-62
  in kB      -2.17246    -0.73699   -44.82362     0.00722     0.03885    -0.64985
  largest force 89.3 meV/Å
point 9
DAV:  11    -0.845090442138E+03   -0.25884E-06   -0.45329E-06  3624   0.141E-02
   1 F= -.84509044E+03 E0= -.84509044E+03  d E =-.727296E-68
  in kB      -1.99206    -0.47990   -40.71684    -0.09107     0.07768    -0.53798
  largest force 80.1 meV/Å
point 10
DAV:  11    -0.845124716166E+03   -0.11967E-05   -0.17488E-06  3392   0.909E-03
   1 F= -.84512472E+03 E0= -.84512472E+03  d E =-.221041E-68
  in kB      -2.27136    -0.49987   -36.64727     0.41472    -0.05933    -0.27364
  largest force 64.6 meV/Å
point 11
DAV:  11    -0.845165729684E+03   -0.16935E-05   -0.18731E-06  3432   0.945E-03
   1 F= -.84516573E+03 E0= -.84516573E+03  d E =-.111122E-65
  in kB      -2.40771    -0.24412   -32.59395     0.55976    -0.12029    -0.28755
  largest force 75.1 meV/Å
point 12
DAV:  11    -0.845213334291E+03   -0.16777E-05   -0.18010E-06  3432   0.904E-03
   1 F= -.84521333E+03 E0= -.84521333E+03  d E =-.199153E-72
  in kB      -2.46687    -0.12336   -28.51388     0.69697    -0.20291    -0.26840
  largest force 84.1 meV/Å
point 13
DAV:  11    -0.845270352302E+03   -0.66973E-06   -0.22913E-06  3464   0.101E-02
   1 F= -.84527035E+03 E0= -.84527035E+03  d E =-.150516E-87
  in kB      -2.30044     0.04541   -23.68733     0.60708    -0.17963    -0.33405
  largest force 93.8 meV/Å
point 14
DAV:  11    -0.845327835924E+03    0.47985E-06   -0.32504E-06  3560   0.111E-02
   1 F= -.84532784E+03 E0= -.84532784E+03  d E =-.140590-110
  in kB      -2.16775    -0.17884   -18.64306     0.52929    -0.16854    -0.19705
  largest force 85.3 meV/Å
point 15
DAV:  11    -0.845382571679E+03    0.15485E-05   -0.18971E-06  3440   0.104E-02
   1 F= -.84538257E+03 E0= -.84538257E+03  d E =-.211086E-13
  in kB      -3.03113    -1.49980   -13.25572     0.68635    -0.08025     0.02068
  largest force 51.6 meV/Å
point 16
DAV:  11    -0.845410130992E+03    0.26076E-05   -0.24039E-06  3456   0.118E-02
   1 F= -.84541013E+03 E0= -.84541013E+03  d E =-.346846E-29
  in kB      -0.45973    -1.30427    -8.06650    -0.60816    -0.12694    -0.26204
  largest force 100.6 meV/Å
point 17
DAV:  12    -0.845384221149E+03   -0.98214E-06   -0.10454E-05  4176   0.233E-02
   1 F= -.84538422E+03 E0= -.84538422E+03  d E =-.161220E-22
  in kB      -3.86681    -6.31128    -2.76082     1.51683     0.58554     0.82441
  largest force 246.5 meV/Å
point 18
DAV:  12    -0.845423614388E+03    0.22487E-05   -0.82134E-06  4016   0.140E-02
   1 F= -.84542361E+03 E0= -.84542361E+03  d E =-.104823E-23
  in kB      -4.63294    -3.02364    -7.80072     0.86356    -0.18860     0.12457
  largest force 65.5 meV/Å
```

The last point's cell, positions and forces are:

```
  volume of cell :      968.10
      direct lattice vectors                 reciprocal lattice vectors
     7.175282618  0.676756546  0.404737514     0.138752243  0.005069245  0.002428236
    -0.406487344 10.901463608  0.468997337    -0.009756847  0.090430688  0.021763675
    -0.105776286 -2.946368379 12.195094488    -0.004229758 -0.003646012  0.081082610

 POSITION                                       TOTAL-FORCE (eV/Angst)
 -----------------------------------------------------------------------------------
      1.57456      4.51284      5.27885         0.024308     -0.024316     -0.006632
      2.60620      6.65953     11.80110        -0.046971      0.025863      0.013254
      4.00293      6.42209      4.01957         0.007282      0.006432     -0.015624
      6.31801      4.00134      3.10980        -0.002713      0.022573      0.004821
      1.74362     -0.06304      1.11660         0.011150     -0.010289     -0.006206
      2.55139      8.56778      3.50215         0.057928     -0.027243     -0.008815
      0.22113      6.46321      3.52440         0.006632      0.006726     -0.000692
      2.94871      3.32538      3.24502        -0.009749     -0.006117      0.005729
      3.91748      7.29374      1.52572        -0.001931      0.011351      0.008774
      5.08337     10.72755      2.02586         0.003313     -0.010009     -0.004173
      1.51875      5.23587      1.46577        -0.053972      0.032624      0.006340
      0.21588      7.49894      1.08292         0.000775     -0.001562     -0.000856
      4.21117      2.10252      1.19427         0.019708      0.003999      0.003199
      5.16188      4.29587      7.71688        -0.057928      0.027243      0.008815
      6.42857      1.13585     12.16910         0.022869     -0.007573      0.007354
      1.58540     -2.12004     10.77602        -0.022869      0.007573     -0.007354
      3.79579      5.56991      9.69331         0.001931     -0.011351     -0.008774
      5.00129      3.25775     11.61303         0.046971     -0.025863     -0.013254
      2.68158      1.12553     11.63581        -0.004717     -0.005990     -0.004999
      5.33240     -2.10971     11.30932         0.004717      0.005990      0.004999
      6.37614      2.02523      9.63343        -0.011150      0.010289      0.006206
      0.32210      4.68796      9.73137        -0.000775      0.001562      0.000856
      3.90858     -0.14033      9.55576        -0.019708     -0.003999     -0.003199
      2.62990      2.13610      9.19317        -0.003313      0.010009      0.004173
      6.19452      7.62778      9.75326         0.053972     -0.032624     -0.006340
      0.53684      1.13947      3.31215         0.005167     -0.019399     -0.030139
      1.39525      8.86231      8.10923         0.002713     -0.022573     -0.004821
      3.71034      6.44156      7.19946        -0.007282     -0.006432      0.015624
      6.31794      3.15404      5.61073        -0.006099      0.005743      0.046628
      0.40763      0.14596      7.03315        -0.005167      0.019399      0.030139
      4.76456      9.53827      7.97401         0.009749      0.006117     -0.005729
      0.31686      5.72368      7.28989        -0.006632     -0.006726      0.000692
      1.39533      9.70961      5.60831         0.006099     -0.005743     -0.046628
      2.91206      2.25510      5.67130        -0.009277      0.011673      0.018648
      6.13871      8.35081      5.94018        -0.024308      0.024316      0.006632
      5.20769     -0.29291      5.07874         0.009277     -0.011673     -0.018648
      0.05715      6.00077      1.90729         0.052802     -0.019974     -0.005950
      4.04306      7.87821      3.10952        -0.062037      0.015826      0.013801
      1.10888      7.34042     12.19809         0.061749     -0.004183     -0.015756
      3.04647      3.78009      4.88021        -0.044512      0.009813     -0.012705
      2.48255      0.62678     10.01229         0.031610     -0.003800      0.015392
      6.49861      2.57686     11.21603        -0.061749      0.004183      0.015756
      3.67020      4.98545      8.10952         0.062037     -0.015826     -0.013801
      5.63720      1.33541      0.73774        -0.031610      0.003800     -0.015392
      4.66680      9.08357      6.33883         0.044512     -0.009813      0.012705
      1.89206     -0.58526      6.71334        -0.008520      0.011440      0.039874
      6.22770      2.54745      4.03670         0.008520     -0.011440     -0.039874
      0.48083      6.18613      8.90701        -0.052802      0.019974      0.005950
      1.79889      7.08353      5.60301        -0.007538      0.011004      0.009818
      3.36132      8.21369      9.68416        -0.027596     -0.002376     -0.008967
      4.35195      4.64996      1.53487         0.027596      0.002376      0.008967
      5.91438      5.78012      5.61602         0.007538     -0.011004     -0.009818
      2.28406      3.89188     11.45691         0.028382      0.001354     -0.012453
      3.26208      0.54915      3.32524        -0.029957     -0.008524     -0.006324
      4.85767      1.41304      7.42479         0.029957      0.008524      0.006324
      5.32343      6.02541     11.95721        -0.028382     -0.001354      0.012453
     -0.17922      9.26951      3.38080         0.016913      0.010751     -0.002574
      0.71720      2.91739      7.43349        -0.016913     -0.010751      0.002574
      1.24141      2.82605      1.09437        -0.038664     -0.005444      0.014375
      6.87834     -0.86386      9.65567         0.038664      0.005444     -0.014375
 -----------------------------------------------------------------------------------
    total drift:                               -0.000209     -0.000144      0.000162
```

The levels, in eV, are:

```
on the mesh  k = 0.0000 0.5000 0.0000  highest filled 2.8141  lowest empty 7.0495
on the mesh  k = 0.0000 0.0000 0.0000  highest filled 2.6297  lowest empty 6.9399
```

The gap is 6.9399 − 2.8141 = 4.1258 eV.

The table follows the longest of each kind of bond that the unstrained crystal has, which are the contacts within 1.2 times an atom's nearest distance and under 1 Å longer than the sum of the covalent radii, or else under 1.1 times that sum, counting only a cation's distances to anions. Together, the steps are:

| strain (%) | stress (GPa) | energy (meV/atom) | volume (Å³/atom) | space group | gap on the mesh (eV) | longest Ba–O (Å) | longest Pb–O (Å) | longest Se–O (Å) | longest Sr–O (Å) |
| --- | --- | --- | --- | --- | --- | --- | --- | --- | --- |
| 0.00 | 0.000 | 0.00 | 16.169 | P1 | 4.159 | 3.026 | 2.780 | 1.714 | 3.105 |
| 3.99 | 2.333 | 4.69 | 16.402 | P-1 | 4.165 | 3.119 | 2.818 | 1.717 | 3.308 |
| 8.17 | 4.340 | 18.44 | 16.696 | P-1 | 4.144 | 3.241 | 2.937 | 1.720 | 3.557 |
| 12.54 | 4.331 | 37.69 | 16.925 | P-1 | 4.151 | 3.610 | 3.543 | 1.725 | 3.541 |
| 17.15 | 0.622 | 48.49 | 16.135 | P-1 | 4.126 | 4.582 | 4.524 | 1.729 | 4.576 |

At step 4 the atoms were still moving when the relaxation stopped, with a force of 65 meV/Å, so that row is no relaxed state. In the relaxed steps the other five stresses stay within 0.030 GPa of the unstrained cell's. The first step's rise in stress over its strain is 58.5 GPa, where the elastic tensor, calculated separately, gives 61.9 for a very small one. The work of a step is the mean of stress times volume at its two ends, times its logarithmic strain, summed over the components. Up to step 2 that comes to 18.2 meV per atom, against a rise in energy of 18.4.

The highest stress is 4.34 GPa, at step 2, so the peak lies at a strain between 4.0 and 12.5%. If the curve bends downwards, no step rises by more than the one before it, so the peak is at most 2 × 4.340 − 2.333 = 6.35 GPa. The strength is then 4.34 to 6.35 GPa. At step 3 the bond that has stretched most in proportion, which need not be the longest, is Pb–O, from 2.67 Å at rest to 3.54. By the last relaxed step a new bond has formed, Pb–O, from 3.18 Å at rest to 2.80, so the structure is rearranging and not only stretching. A contact that was no bond at rest counts as a new one once it comes from beyond 1.25 to within 1.15 times its atom's nearest distance at rest, or from beyond 1.5 to within 1.2, if it is then under 1 Å longer than the sum of the covalent radii.

### The shear on (0 0 −1) along [1 0 0]

In Cartesian axes the plane's normal is (0.00, 0.00, -1.00), and the side that it faces slides along (1.00, 0.00, 0.00). Each step adds a strain of 5.3% to the last cell.

Step 1:

```
point 1
DAV:  11    -0.847724655626E+03    0.50920E-06   -0.19662E-05  5745   0.165E-02
   1 F= -.84772466E+03 E0= -.84772466E+03  d E =-.613170E-74
  in kB      -1.74401    -1.66153    -0.24190    -0.00414     0.25508    18.33267
  largest force 210.3 meV/Å
point 2
DAV:  12    -0.847934397536E+03    0.28330E-06   -0.44717E-06  3645   0.184E-02
   1 F= -.84793440E+03 E0= -.84793440E+03  d E =-.157954E-50
  in kB      -3.43488    -2.74626    -3.71915     0.80040    -0.19647    20.14392
  largest force 219.5 meV/Å
point 3
DAV:  11    -0.847967705848E+03    0.24995E-05   -0.11167E-05  4755   0.209E-02
   1 F= -.84796771E+03 E0= -.84796771E+03  d E =-.963470E-49
  in kB      -2.25438    -3.07701    -2.99518     0.47783     0.95975    20.02723
  largest force 152.3 meV/Å
point 4
DAV:  10    -0.847982655045E+03   -0.23383E-05   -0.23563E-05  5550   0.188E-02
   1 F= -.84798266E+03 E0= -.84798266E+03  d E =-.115110E-47
  in kB      -1.20141    -1.17856    -1.92195     0.02059     0.42346    20.23187
  largest force 164.4 meV/Å
point 5
DAV:  10    -0.847989015266E+03   -0.86475E-08   -0.76635E-06  4320   0.106E-02
   1 F= -.84798902E+03 E0= -.84798902E+03  d E =-.437195E-47
  in kB      -0.99704    -0.86623    -1.30816    -0.25016    -0.16890    20.32464
  largest force 82.6 meV/Å
point 6
DAV:  10    -0.847992383676E+03   -0.16659E-06   -0.94561E-06  4425   0.149E-02
   1 F= -.84799238E+03 E0= -.84799238E+03  d E =-.707278E-50
  in kB      -1.52817    -1.96155    -1.28801    -0.16632     0.12947    20.40329
  largest force 86.6 meV/Å
point 7
DAV:  10    -0.847994334124E+03   -0.67976E-06   -0.83713E-06  4440   0.113E-02
   1 F= -.84799433E+03 E0= -.84799433E+03  d E =-.283803E-49
  in kB      -1.73307    -1.78813    -1.68054    -0.00568     0.14353    20.39489
  largest force 79.1 meV/Å
point 8
DAV:  10    -0.847995770905E+03   -0.48401E-06   -0.82297E-06  4080   0.103E-02
   1 F= -.84799577E+03 E0= -.84799577E+03  d E =-.499001E-49
  in kB      -1.56266    -1.33121    -1.91934    -0.05760     0.05873    20.36730
  largest force 41.1 meV/Å
point 9
DAV:   9    -0.847997078354E+03    0.21661E-05   -0.50430E-06  3855   0.171E-02
   1 F= -.84799708E+03 E0= -.84799708E+03  d E =-.886236E-48
  in kB      -1.57959    -1.44021    -1.61821    -0.07589     0.03340    20.41490
  largest force 28.0 meV/Å
point 10
DAV:  10    -0.847997718043E+03   -0.59748E-06   -0.88463E-06  4290   0.117E-02
   1 F= -.84799772E+03 E0= -.84799772E+03  d E =-.204613E-48
  in kB      -1.60026    -1.71766    -1.56171    -0.07354     0.11625    20.48217
  largest force 44.0 meV/Å
point 11
DAV:   7    -0.847998136645E+03    0.22323E-05   -0.12941E-05  4950   0.257E-02
   1 F= -.84799814E+03 E0= -.84799814E+03  d E =-.125028E-46
  in kB      -1.66441    -1.55086    -1.58055    -0.09889     0.01300    20.40439
  largest force 27.0 meV/Å
point 12
DAV:  10    -0.847997509680E+03   -0.10491E-05   -0.87831E-06  4365   0.111E-02
   1 F= -.84799751E+03 E0= -.84799751E+03  d E =-.153881E-47
  in kB      -1.67321    -1.34935    -1.72044    -0.06381     0.04664    20.34294
  largest force 53.7 meV/Å
point 13
DAV:  10    -0.847998305239E+03   -0.48463E-06   -0.65894E-06  3780   0.934E-03
   1 F= -.84799831E+03 E0= -.84799831E+03  d E =-.441784E-43
  in kB      -1.59605    -1.36151    -1.54369    -0.11888    -0.01069    20.37308
  largest force 36.4 meV/Å
point 14
DAV:   8    -0.847998338597E+03   -0.24885E-05   -0.23257E-05  6015   0.181E-02
   1 F= -.84799834E+03 E0= -.84799834E+03  d E =-.747505E-43
  in kB      -1.64085    -1.44377    -1.64322    -0.07258     0.00859    20.38661
  largest force 16.5 meV/Å
```

The last point's cell, positions and forces are:

```
  volume of cell :      968.63
      direct lattice vectors                 reciprocal lattice vectors
     8.696926790 -0.026222779 -0.000137095     0.115035014  0.017115495  0.016611921
    -1.564672374 10.550011293 -0.034707274     0.000286709  0.094929374  0.030465265
    -1.022415447 -3.390008089 10.572843782     0.000002433  0.000311845  0.094682156

 POSITION                                       TOTAL-FORCE (eV/Angst)
 -----------------------------------------------------------------------------------
      1.70694      3.59996      3.67617        -0.000984      0.000810      0.002132
      0.67251      6.08439     10.23101        -0.000433     -0.000520     -0.001284
      4.32091      5.38853      2.76105        -0.002987     -0.005309      0.005449
      6.67317      3.38693      2.41282         0.000231     -0.015362      0.005902
      1.45492      0.02633      1.31940        -0.002016     -0.000893      0.004336
      2.80028      7.44354      2.06878         0.001084      0.000170      0.002793
     -1.20779      6.38005      3.17323        -0.000650      0.001476      0.001567
      3.45943      2.46383      2.05602         0.002386      0.001060      0.005080
      4.55801      6.39172      0.35019        -0.000461     -0.002851      0.001245
      5.20550      9.58792      0.89739        -0.001358     -0.003537      0.000023
      0.55929      5.28534      1.54098         0.001700      0.001083      0.001791
     -0.78096      7.41554      0.78262         0.000381     -0.002571      0.001086
      5.46831      1.19482      0.17073        -0.006874      0.002154      0.002635
      4.39483      3.70616      6.71401         0.000745      0.002703     -0.002695
      6.96087     -0.36598      9.82889        -0.000284      0.000692     -0.000091
      0.84480     -2.41602      9.43851        -0.000605      0.006379     -0.000105
      2.60141      4.89359      8.30110        -0.000830     -0.001805     -0.004074
      5.50238      1.70239      9.11861         0.002930     -0.002255     -0.001069
      1.53294      0.60776     10.25827        -0.001377      0.001648      0.002267
      4.62326      7.21686      9.08256         0.000428     -0.001344     -0.006453
      7.27685      0.66674      7.41456        -0.000289      0.000010     -0.001595
     -0.76999      3.84245      7.97410        -0.000680      0.003799     -0.004703
      3.25629     -0.50439      8.59439         0.001650      0.000128      0.001709
      1.93306      1.65109      7.87183         0.000298      0.001774     -0.000737
      6.58967      5.93680      7.17645         0.010034     -0.001799     -0.001985
     -0.57990      1.33382      3.22472        -0.003901     -0.000997      0.005413
      0.58533      7.77842      6.26138        -0.001121     -0.004823      0.004087
      2.99312      5.73236      5.81450        -0.005041      0.004205      0.000336
      6.35019      2.45821      4.85394         0.007781      0.003530     -0.010534
      0.64418     -0.68045      5.58304        -0.001745      0.001056     -0.000541
      5.28929     -1.82869      6.73993         0.000237     -0.001361     -0.005938
     -0.31800      4.85380      5.57830         0.008693      0.001486      0.013602
      0.81077      8.77387      3.84832         0.002300     -0.005250     -0.003862
      2.99684      1.43069      4.44244        -0.000037     -0.002286     -0.001878
      5.44950      7.62187      5.02349        -0.009530      0.002272     -0.003705
      5.70798     -0.74962      4.36267         0.000542     -0.000919      0.000780
     -1.03722      5.90966      1.54404         0.001277     -0.001908     -0.001570
      4.41071      6.88614      1.98051         0.002257      0.005357     -0.006168
     -0.93174      6.67715     10.24632         0.002660     -0.003207     -0.005118
      3.27807      2.93627      3.68897        -0.000211      0.000436     -0.005148
      1.67652      0.13244      8.61140        -0.000442     -0.001593     -0.001478
      7.11030      1.13112      9.04478        -0.000854      0.000826     -0.001504
      2.79785      4.30930      6.70748         0.000771     -0.003501      0.004926
      7.04488      0.54886      0.18364         0.005169     -0.000239      0.002702
      3.87839      8.27919      5.05795         0.007160     -0.000472      0.005310
      2.23859     -1.27187      5.51208         0.001654      0.004741      0.000108
      6.52596      1.91748      3.24154         0.001848      0.013881     -0.000197
     -0.50925      5.34169      7.20057        -0.008062     -0.003945     -0.005877
      1.29102      6.16131      3.94943        -0.000244      0.002425      0.000027
      2.06692      7.48916      8.35272         0.001025     -0.000541      0.001590
      5.07493      3.75737      0.42802        -0.000370      0.000789     -0.001773
      5.85012      5.06010      4.79696        -0.007211      0.000966     -0.002166
      0.94534      3.36656     10.07730         0.000537     -0.001070     -0.001246
      4.04562     -0.30701      2.20743        -0.000360      0.000772     -0.001890
      4.69265      0.96315      6.57291        -0.002114     -0.001045      0.004907
      5.20005      4.46257      9.22558        -0.002877      0.002212      0.002527
     -1.79629      9.15258      3.03402         0.001142      0.001127     -0.000119
      0.27012      2.08690      5.70950        -0.001853      0.000157     -0.002154
      0.96364      2.77746      1.27450        -0.001473     -0.000592      0.000996
      7.75005     -2.09946      7.52657         0.000353      0.001870      0.002330
 -----------------------------------------------------------------------------------
    total drift:                               -0.008254      0.005880      0.007386
```

The levels, in eV, are:

```
on the mesh  k = 0.5000 0.0000 0.0000  highest filled 2.7670  lowest empty 7.0390
on the mesh  k = 0.0000 0.0000 0.5000  highest filled 2.7463  lowest empty 6.9570
```

The gap is 6.9570 − 2.7670 = 4.1900 eV.

Step 2:

```
point 1
DAV:  11    -0.846802886537E+03    0.74159E-06   -0.19555E-05  5595   0.165E-02
   1 F= -.84680289E+03 E0= -.84680289E+03  d E =-.173162E-50
  in kB      -0.92511    -1.54766    -0.63697    -0.58574     0.16627    35.41964
  largest force 203.3 meV/Å
point 2
DAV:  12    -0.846991161315E+03   -0.17002E-05   -0.35522E-06  3600   0.128E-02
   1 F= -.84699116E+03 E0= -.84699116E+03  d E =-.228922E-25
  in kB      -3.30063    -3.25880    -3.63688     0.92760     0.02419    38.72829
  largest force 254.1 meV/Å
point 3
DAV:  11    -0.847012392315E+03    0.18873E-05   -0.24648E-05  5955   0.264E-02
   1 F= -.84701239E+03 E0= -.84701239E+03  d E =-.533966E-28
  in kB      -1.93259    -3.24545    -3.20760     0.31685     0.74144    38.21087
  largest force 150.6 meV/Å
point 4
DAV:  10    -0.847022940077E+03   -0.18806E-05   -0.21855E-05  5715   0.191E-02
   1 F= -.84702294E+03 E0= -.84702294E+03  d E =-.391667E-26
  in kB      -1.10410    -0.72199    -1.63611    -0.18817     0.09220    37.85413
  largest force 172.2 meV/Å
point 5
DAV:  10    -0.847031273713E+03   -0.13320E-05   -0.12913E-05  4695   0.124E-02
   1 F= -.84703127E+03 E0= -.84703127E+03  d E =-.928076E-26
  in kB      -1.33407    -1.08207    -1.05339    -0.23267    -0.00827    38.23776
  largest force 149.3 meV/Å
point 6
DAV:  10    -0.847032576782E+03   -0.10923E-05   -0.15604E-05  4950   0.139E-02
   1 F= -.84703258E+03 E0= -.84703258E+03  d E =-.297264E-25
  in kB      -1.67225    -2.21788    -1.64760    -0.07921     0.11814    38.50778
  largest force 140.5 meV/Å
point 7
DAV:  10    -0.847038786286E+03    0.75688E-07   -0.10129E-05  4590   0.112E-02
   1 F= -.84703879E+03 E0= -.84703879E+03  d E =-.149686E-27
  in kB      -1.51281    -1.75494    -1.94148    -0.12100     0.12897    38.32836
  largest force 76.0 meV/Å
point 8
DAV:   9    -0.847039759394E+03    0.23884E-05   -0.42604E-06  3615   0.194E-02
   1 F= -.84703976E+03 E0= -.84703976E+03  d E =-.203417E-27
  in kB      -1.43315    -1.13031    -1.53278    -0.16811    -0.08995    38.21815
  largest force 49.6 meV/Å
point 9
DAV:   9    -0.847041432124E+03    0.29120E-05   -0.74074E-06  4455   0.208E-02
   1 F= -.84704143E+03 E0= -.84704143E+03  d E =-.132111E-27
  in kB      -1.54435    -1.44694    -1.54597    -0.16318    -0.02476    38.29593
  largest force 63.8 meV/Å
point 10
DAV:  10    -0.847041997879E+03   -0.28187E-06   -0.10938E-05  4635   0.135E-02
   1 F= -.84704200E+03 E0= -.84704200E+03  d E =-.330370E-28
  in kB      -1.57851    -1.90265    -1.65396    -0.15616     0.14652    38.34090
  largest force 47.8 meV/Å
point 11
DAV:   9    -0.847043514812E+03    0.19744E-05   -0.32987E-06  3630   0.179E-02
   1 F= -.84704351E+03 E0= -.84704351E+03  d E =-.452251E-29
  in kB      -1.52884    -1.63567    -1.68887    -0.18523     0.01986    38.24019
  largest force 36.9 meV/Å
point 12
DAV:  10    -0.847044194930E+03   -0.26100E-06   -0.66878E-06  4245   0.978E-03
   1 F= -.84704419E+03 E0= -.84704419E+03  d E =-.136568E-29
  in kB      -1.58806    -1.40808    -1.67843    -0.16276    -0.04485    38.07507
  largest force 62.4 meV/Å
point 13
DAV:  10    -0.847044935951E+03   -0.32392E-06   -0.64776E-06  4140   0.985E-03
   1 F= -.84704494E+03 E0= -.84704494E+03  d E =-.179868E-32
  in kB      -1.60613    -1.44515    -1.61513    -0.19946    -0.00279    37.91860
  largest force 62.9 meV/Å
point 14
DAV:   9    -0.847045403845E+03    0.22651E-05   -0.28772E-05  6930   0.280E-02
   1 F= -.84704540E+03 E0= -.84704540E+03  d E =-.153371E-33
  in kB      -1.64065    -1.50269    -1.49331    -0.22552     0.09407    37.73761
  largest force 31.8 meV/Å
point 15
DAV:  10    -0.847045467803E+03   -0.63536E-06   -0.59329E-06  4125   0.104E-02
   1 F= -.84704547E+03 E0= -.84704547E+03  d E =-.184824E-30
  in kB      -1.64381    -1.38656    -1.49853    -0.32398    -0.06708    37.79056
  largest force 92.8 meV/Å
point 16
DAV:  10    -0.847046135794E+03   -0.33101E-06   -0.90655E-06  4500   0.116E-02
   1 F= -.84704614E+03 E0= -.84704614E+03  d E =-.369465E-31
  in kB      -1.65007    -1.68513    -1.86973    -0.20469     0.03709    37.83789
  largest force 89.9 meV/Å
point 17
DAV:   9    -0.847047067251E+03    0.22310E-05   -0.77526E-06  4350   0.204E-02
   1 F= -.84704707E+03 E0= -.84704707E+03  d E =-.350512E-33
  in kB      -1.64844    -1.43322    -1.56136    -0.20357     0.02236    37.65238
  largest force 41.3 meV/Å
point 18
DAV:  10    -0.847048022592E+03    0.64237E-06   -0.68004E-06  4065   0.113E-02
   1 F= -.84704802E+03 E0= -.84704802E+03  d E =-.236487E-37
  in kB      -1.66518    -1.53858    -1.46751    -0.24156     0.14621    37.36864
  largest force 64.6 meV/Å
```

The last point's cell, positions and forces are:

```
  volume of cell :      973.34
      direct lattice vectors                 reciprocal lattice vectors
     8.744842758 -0.046796439  0.000042334     0.114447100  0.017583757  0.022806602
    -1.596617336 10.522752082 -0.100904529     0.000510403  0.095407007  0.031013157
    -1.587102473 -3.443392034 10.619163692     0.000004394  0.000906498  0.094463974

 POSITION                                       TOTAL-FORCE (eV/Angst)
 -----------------------------------------------------------------------------------
      1.53913      3.56237      3.66450        -0.000098      0.006243      0.012923
      0.07864      6.02893     10.20728        -0.015644      0.011884     -0.004606
      4.18293      5.34580      2.70765        -0.002832      0.012421     -0.000943
      6.49821      3.37148      2.47116         0.024810      0.021656     -0.040828
      1.38707     -0.05438      1.34333         0.008215     -0.005879     -0.013285
      2.72641      7.42838      1.99818        -0.002960      0.003867     -0.000679
     -1.38753      6.32689      3.10516        -0.002364      0.003910      0.003479
      3.34684      2.45389      2.04772        -0.008440     -0.001384     -0.004991
      4.56068      6.36821      0.32730        -0.004992      0.011421      0.011572
      5.19694      9.52972      0.79705         0.001012     -0.002870      0.003119
      0.46295      5.25249      1.51642        -0.000281      0.007778     -0.004256
     -0.85875      7.38010      0.74766         0.000459      0.005870     -0.004410
      5.52994      1.18496      0.15485        -0.005790      0.000569      0.000523
      4.00370      3.63732      6.70720        -0.054749      0.028421      0.001622
      6.52252     -0.46839      9.77214         0.006744      0.005876     -0.005295
      0.24487     -2.40924      9.60414        -0.000787     -0.022783      0.012667
      2.15632      4.78931      8.30050         0.000348     -0.018510     -0.024257
      5.07195      1.62273      9.11587        -0.006894      0.000276     -0.005662
      0.98142      0.52191     10.24842        -0.003135      0.003576     -0.002458
      4.15547      7.14615      9.07285         0.000211     -0.001092     -0.002376
      6.92853      0.64706      7.42809         0.001356     -0.000519     -0.005838
     -1.17894      3.78014      7.94229         0.000954      0.002272     -0.002291
      2.78871     -0.58024      8.63631        -0.005423      0.001039     -0.004479
      1.50679      1.59147      7.90433         0.000000      0.004878     -0.001642
      6.23866      5.85216      7.15525         0.008824     -0.000944      0.001783
     -0.82733      1.29866      3.23097         0.020257     -0.016066      0.004614
      0.23842      7.72267      6.21400         0.005580      0.027286     -0.011684
      2.62133      5.70823      5.86988        -0.015831     -0.031745      0.040676
      6.11184      2.38029      4.85877        -0.015524      0.004677      0.062548
      0.40727     -0.67460      5.56568         0.016215     -0.014697      0.000100
      4.97963     -1.89428      6.74863        -0.000241      0.004017      0.000830
     -0.64110      4.82706      5.58223         0.010562      0.001193      0.015178
      0.60636      8.72430      3.82051        -0.003205      0.005974      0.011275
      2.81220      1.38063      4.39734        -0.000962     -0.010858      0.003362
      5.17077      7.54205      4.98341        -0.003756      0.003903      0.000727
      5.48607     -0.78844      4.40747         0.000366      0.002547     -0.001843
     -1.13699      5.86599      1.47881         0.003695     -0.009737     -0.000703
      4.33323      6.85228      1.95652         0.010123     -0.021069     -0.000212
     -1.53632      6.59239     10.23435         0.011161      0.018412     -0.000175
      3.10752      2.90215      3.68983         0.004140      0.004530     -0.001198
      1.21180      0.06270      8.59770         0.005340     -0.007323      0.001997
      6.68583      1.06531      9.06166         0.002074     -0.011059      0.015196
      2.40712      4.24738      6.69348         0.052508      0.030507     -0.007050
      7.10268      0.53222      0.20228         0.000995      0.007992      0.001611
      3.60269      8.20166      4.99555         0.004530     -0.007065      0.001245
      1.99000     -1.29738      5.54753        -0.016044     -0.022932      0.007193
      6.33444      1.87345      3.23896        -0.013452     -0.021911     -0.030660
     -0.90357      5.29286      7.20621        -0.005315      0.001324     -0.012770
      1.04961      6.11583      3.93861         0.000182     -0.006357     -0.000203
      1.66908      7.39107      8.28874         0.001523     -0.004932     -0.011068
      5.03765      3.74043      0.42949         0.005504     -0.007332      0.001982
      5.65437      4.98974      4.73888        -0.002915     -0.001708     -0.002784
      0.41579      3.29325     10.07303        -0.002277     -0.005499     -0.001406
      3.93837     -0.33061      2.22878         0.001111      0.003028      0.000152
      4.37811      0.90679      6.56783         0.005399      0.000565     -0.005698
      4.71168      4.37595      9.22440         0.001915      0.005880      0.000472
     -1.97155      9.10267      2.97841        -0.005399     -0.000764     -0.001299
     -0.05350      2.05143      5.71031        -0.005589      0.005573     -0.006895
      0.96256      2.73545      1.17614        -0.008906     -0.003164      0.005208
      7.35231     -2.14799      7.61545        -0.002310     -0.001170      0.001889
 -----------------------------------------------------------------------------------
    total drift:                               -0.000631     -0.000452     -0.001170
```

The levels, in eV, are:

```
on the mesh  k = 0.5000 0.0000 0.0000  highest filled 2.7404  lowest empty 7.0800
on the mesh  k = 0.0000 0.0000 0.5000  highest filled 2.7177  lowest empty 6.9717
```

The gap is 6.9717 − 2.7404 = 4.2313 eV.

The table follows the longest of each kind of bond that the unstrained crystal has, which are the contacts within 1.2 times an atom's nearest distance and under 1 Å longer than the sum of the covalent radii, or else under 1.1 times that sum, counting only a cation's distances to anions. Together, the steps are:

| strain (%) | stress (GPa) | energy (meV/atom) | volume (Å³/atom) | space group | gap on the mesh (eV) | longest Ba–O (Å) | longest Pb–O (Å) | longest Se–O (Å) | longest Sr–O (Å) |
| --- | --- | --- | --- | --- | --- | --- | --- | --- | --- |
| 0.00 | 0.002 | 0.00 | 16.169 | P1 | 4.159 | 3.026 | 2.780 | 1.714 | 3.105 |
| 5.35 | 2.039 | 5.57 | 16.144 | P1 | 4.190 | 3.127 | 2.876 | 1.720 | 3.345 |
| 10.74 | 3.737 | 21.41 | 16.222 | P1 | 4.231 | 3.247 | 3.081 | 1.729 | 3.453 |

At step 2 the atoms were still moving when the relaxation stopped, with a force of 65 meV/Å, so that row is no relaxed state. In the relaxed steps the other five stresses stay within 0.007 GPa of the unstrained cell's. The first step's rise in stress over its strain is 38.1 GPa, where the elastic tensor, calculated separately, gives 38.8 for a very small one. The work of a step is the mean of stress times volume at its two ends, times its logarithmic strain, summed over the components. Up to step 1 that comes to 5.5 meV per atom, against a rise in energy of 5.6.

The stress was at its highest in the last relaxed step, and the next step did not settle, so that stress, 2.04 GPa at a strain of 5.4%, is only a lower bound on this path's strength.

### All the loads

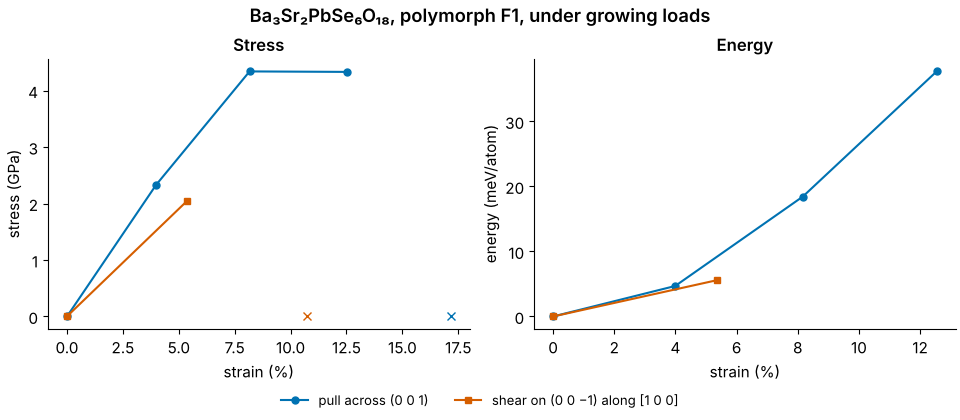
The stress (left) and the energy (right) of polymorph F1 along each load, with the other strains and the atoms relaxed at every step. A curve's peak, which lies near its highest point, is its ideal strength. A curve that ends without a peak gives only a lower bound on its strength. A cross at zero stress marks the strain of a further step, which isn't drawn since its atoms didn't settle.

In the pull across (0 0 1), the atoms were still moving when the last step stopped, with a force of 65 meV/Å. By then the volume had changed by -4.7% in that step and one Ba–O contact had come from 4.94 Å at rest to a bond's 2.79, so the structure may have been changing into another. In the shear on (0 0 −1) along [1 0 0], the atoms were still moving when the last step stopped, with a force of 65 meV/Å. By then one Pb–O contact had come from 3.18 Å at rest to a bond's 2.91, so the structure may have been changing into another. These strengths are for a perfect crystal at 0 K, with its symmetry kept, and along these loads alone. The weakest direction may be another, and vibrations and flaws would lower them all. Their ranges come from the steps' size alone, and leave out the k-mesh and the functional's error.
